# Simulated properties of Sr3V5F26, polymorph S2 (part 2 of 2)

The nominal charges in Sr3V5F26 are Sr +2, V +4 and F -1. A structure search gave the polymorphs and their orderings their names. “The learned potential” is the interatomic potential of that search. PET-MAD and PET-OMat are open learned potentials, and are named wherever they're used. Our DFT code, like VASP, is a plane-wave DFT code. These logs supplement a report on the compound, whose other calculations supply the inputs that aren't derived here.

S2, an ordered state, as relaxed in r²SCAN+rVV10 with no U, in fractional coordinates:
P1; a 5.145, b 8.889, c 10.954, α 67.7, β 85.5, γ 80.7
Sr 0.070 0.263 0.531
Sr 0.951 0.498 0.879
Sr 0.978 0.036 0.163
V 0.331 0.866 0.871
V 0.500 0.348 0.211
V 0.669 0.886 0.551
V 0.505 0.261 0.826
V 0.528 0.653 0.349
F 0.283 0.218 0.970
F 0.595 0.714 0.946
F 0.683 0.825 0.226
F 0.379 0.030 0.489
F 0.196 0.896 0.020
F 0.691 0.305 0.677
F 0.896 0.710 0.642
F 0.194 0.338 0.728
F 0.791 0.208 0.935
F 0.329 0.455 0.062
F 0.871 0.951 0.402
F 0.460 0.818 0.714
F 0.689 0.272 0.357
F 0.088 0.736 0.884
F 0.138 0.040 0.758
F 0.213 0.769 0.300
F 0.557 0.034 0.851
F 0.488 0.474 0.819
F 0.188 0.336 0.302
F 0.370 0.479 0.465
F 0.793 0.031 0.603
F 0.843 0.543 0.407
F 0.519 0.742 0.486
F 0.825 0.346 0.111
F 0.490 0.144 0.207
F 0.528 0.564 0.216
Sr has 8 to 10 F at 2.36–2.82 Å; V has 6 F at 1.76–1.98 Å.
By those neighbours, the Sr polyhedra share corners and faces with one another and form chains; the V polyhedra share corners with one another and form isolated groups. All the bonds between cations and anions together form a three-dimensional network.

A calculation below may use another cell or other axes, or relax the structure again.

## Field gradients and hyperfine fields at the nuclei of Sr3V5F26, polymorph S2

A nucleus with a spin above 1/2 isn't spherical, so its energy depends on its direction in the gradient of the electric field at its site. That gradient is a traceless tensor, zero at a cubic site, and comes mostly from the atom's own p and d electrons close to the nucleus. It is therefore a sensitive mark of how a site is bonded. Its principal values are ordered so that |Vxx| ≤ |Vyy| ≤ |Vzz|, and it is described by Vzz and the asymmetry η = |Vxx − Vyy|/|Vzz|. The sign of Vzz means little where η is near 1.

VASP finds the tensor from the all-electron density that the PAW method rebuilds inside each atom. The structures are held as they were relaxed in r²SCAN+rVV10, and the dispersion term, which hardly touches the density, is left out here. Each run is made in r²SCAN+U and again in LAK, a meta-GGA of another design, and the difference is the error bar. Each functional has its own zero of total energy, so the two energies can't be compared. The bar shows how far a value hangs on the functional, and leaves out the error of the structure, vibrations and spin–orbit coupling. Like atoms' values are averaged. A gradient under 0.005×10²¹ V/m² is within the numerical noise, and gets no η or coupling.

The coupling C_Q = eQVzz/h sets the levels of H = h C_Q [3Iz² − I(I + 1) + η(Ix² − Iy²)]/(4I(2I − 1)), whose transitions in no magnetic field are the lines of quadrupole resonance. Nuclear constants, which are inputs: ⁵¹V, spin 7/2, Q = -52 mb; ⁸⁷Sr, spin 9/2, Q = 305 mb. The usual NMR nuclei of F have no quadrupole moment, so their gradients split no NMR line.

In a magnet, the spin density at and around a nucleus gives it a field. The contact part has a share from the valence electrons and one from the core, which their exchange polarises. VASP estimates the core's share afterwards, and in PBE whatever the valence's functional. The field at an ion with a large moment also hangs strongly on how exchange is treated, so it is far less sure than the change between two meta-GGAs says. The core here is only what the PAW file freezes, so a semicore s shell that the file treats as valence counts in the valence share. The two shares have opposite signs at an ion with a large moment. The dipolar part, from the spin density round the nucleus, is a traceless tensor, of which the principal value of largest size is given. The orbital part is left out.

Polymorph S2 has the space group P1 and 34 atoms in its cell.

Spins in S2 are collinear and opposed, the lowest order found in this cell; in SrVF6 are parallel (ferromagnetic), as relaxed, which need not be the lowest order; in VF4 are parallel (ferromagnetic), as relaxed, which need not be the lowest order. The atoms of S2 stay where they were relaxed with parallel spins, and ± leaves out relaxing them again. U − J is 4.5 eV on V (set by HSE06's gap), in r²SCAN and LAK alike. The orbitals' filling isn't controlled, so a shell that can be filled in several ways need not be in the lowest, or in the same one in every run.

For reference, SrVF6 and VF4 are relaxed in the same way and put through the same calculation. They made up the lowest mixture of competing phases at 0 K in the learned potential of the structure search. DFT may favour another mixture, so a sample that split could hold other phases, with other spectra.

### Sr3V5F26, polymorph S2

Within 0.02 Å its space group is P1, and its cell of 34 atoms has these vectors in Å, which fix x, y and z: a₁ = (5.1452, -0.0010, -0.0427); a₂ = (1.4350, 8.7719, -0.0129); a₃ = (0.9464, 4.0803, 10.1211). Each atom's number in VASP's tables for this cell (a supercell has its own), its site and its fractional coordinates are:

```
  1 F1    0.28275 0.21829 0.97015
  2 F2    0.59547 0.71389 0.94637
  3 F3    0.68308 0.82477 0.22612
  4 F4    0.37854 0.02962 0.48863
  5 F5    0.19576 0.89601 0.01974
  6 F6    0.69112 0.30511 0.67721
  7 F7    0.89594 0.71040 0.64154
  8 F8    0.19440 0.33776 0.72834
  9 F9    0.79070 0.20793 0.93466
 10 F10   0.32895 0.45490 0.06164
 11 F11   0.87076 0.95106 0.40203
 12 F12   0.46023 0.81814 0.71432
 13 F13   0.68881 0.27203 0.35694
 14 F14   0.08836 0.73611 0.88383
 15 F15   0.13752 0.03973 0.75781
 16 F16   0.21295 0.76936 0.30041
 17 F17   0.55707 0.03384 0.85106
 18 F18   0.48785 0.47393 0.81945
 19 F19   0.18785 0.33629 0.30237
 20 F20   0.36978 0.47887 0.46506
 21 F21   0.79333 0.03060 0.60324
 22 F22   0.84315 0.54317 0.40713
 23 F23   0.51926 0.74165 0.48599
 24 F24   0.82463 0.34613 0.11133
 25 F25   0.48962 0.14354 0.20714
 26 F26   0.52800 0.56440 0.21620
 27 V1    0.33097 0.86593 0.87142
 28 V2    0.49979 0.34755 0.21091
 29 V3    0.66928 0.88633 0.55051
 30 V4    0.50483 0.26105 0.82638
 31 V5    0.52773 0.65266 0.34915
 32 Sr1   0.06992 0.26330 0.53146
 33 Sr2   0.95112 0.49786 0.87927
 34 Sr3   0.97768 0.03614 0.16340
```

| Site | Atoms in the cell | Neighbours (within 1.2 times either atom's nearest, as they are or scaled by covalent radii, with no atom but hydrogen between; a cation among anions lists only those) |
| --- | --- | --- |
| F1 | 1 | 1 V at 1.83 Å; 2 Sr at 2.66–2.69 Å |
| F2 | 1 | 1 V at 1.76 Å; 1 Sr at 2.70 Å |
| F3 | 1 | 1 V at 1.86 Å; 1 Sr at 2.46 Å |
| F4 | 1 | 1 V at 1.79 Å; 1 Sr at 2.57 Å |
| F5 | 1 | 1 V at 1.81 Å; 1 Sr at 2.46 Å |
| F6 | 1 | 1 V at 1.77 Å; 1 Sr at 2.49 Å |
| F7 | 1 | 1 V at 1.79 Å; 1 Sr at 2.58 Å |
| F8 | 1 | 1 V at 1.88 Å; 2 Sr at 2.63–2.69 Å |
| F9 | 1 | 1 V at 1.85 Å; 2 Sr at 2.56–2.67 Å |
| F10 | 1 | 1 V at 1.77 Å; 1 Sr at 2.78 Å |
| F11 | 1 | 1 V at 1.81 Å; 1 Sr at 2.47 Å |
| F12 | 1 | 2 V at 1.96–1.97 Å |
| F13 | 1 | 1 V at 1.78 Å; 1 Sr at 2.82 Å |
| F14 | 1 | 1 V at 1.80 Å; 1 Sr at 2.36 Å |
| F15 | 1 | 1 V at 1.78 Å; 1 Sr at 2.53 Å |
| F16 | 1 | 1 V at 1.78 Å; 1 Sr at 2.45 Å |
| F17 | 1 | 2 V at 1.91–1.97 Å |
| F18 | 1 | 1 V at 1.85 Å; 2 Sr at 2.58–2.78 Å |
| F19 | 1 | 1 V at 1.82 Å; 1 Sr at 2.39 Å |
| F20 | 1 | 1 V at 1.85 Å; 1 Sr at 2.51 Å |
| F21 | 1 | 1 V at 1.81 Å; 1 Sr at 2.54 Å |
| F22 | 1 | 1 V at 1.78 Å; 1 Sr at 2.48 Å |
| F23 | 1 | 2 V at 1.94–1.96 Å |
| F24 | 1 | 1 V at 1.92 Å; 2 Sr at 2.47–2.59 Å |
| F25 | 1 | 1 V at 1.84 Å; 1 Sr at 2.61 Å |
| F26 | 1 | 2 V at 1.90–1.98 Å |
| V1 | 1 | 6 F at 1.76–1.97 Å |
| V2 | 1 | 6 F at 1.77–1.98 Å |
| V3 | 1 | 6 F at 1.79–1.96 Å |
| V4 | 1 | 6 F at 1.77–1.91 Å |
| V5 | 1 | 6 F at 1.78–1.94 Å |
| Sr1 | 1 | 9 F at 2.39–2.82 Å |
| Sr2 | 1 | 10 F at 2.36–2.78 Å |
| Sr3 | 1 | 8 F at 2.45–2.69 Å |

The main run is in r²SCAN+U, on a 5×3×3 mesh of k-points. Its settings, its last cycles and its gradients are:

```
ENCUT = 600
LASPH = True
EDIFF = 6.799999999999999e-06
ISMEAR = 0
SIGMA = 0.03
ISPIN = 2
LDAU = True
LDAUL = -1 2 -1
LDAUU = 0.0 4.5 0.0
METAGGA = R2SCAN
LEFG = True
LHYPERFINE = True
NGYROMAG = 1 1 1

       N       E                     dE             d eps       ncg     rms          rms(c)
DAV:  47    -0.325038367911E+03   -0.21403E-05   -0.10925E-04 12141   0.481E-02    0.536E-03
DAV:  48    -0.325038370398E+03   -0.24876E-05   -0.73818E-05 12915   0.439E-02    0.473E-03
DAV:  49    -0.325038372561E+03   -0.21627E-05   -0.20420E-05 11385   0.388E-02
   1 F= -.32503837E+03 E0= -.32503837E+03  d E =-.469337E-55  mag=     3.0000

Electric field gradients (V/A^2)
---------------------------------------------------------------------
 ion       V_xx      V_yy      V_zz      V_xy      V_xz      V_yz
---------------------------------------------------------------------
   1      -3.871   -25.972    29.843   -17.672   -56.704    -0.638
   2       2.292    16.614   -18.907   -39.290    27.993   -25.810
   3       4.233   -13.347     9.114    31.741   -42.365   -58.243
   4      15.343     8.282   -23.625   -53.677    27.386   -15.454
   5     -36.843   -14.220    51.063   -46.693   -19.038    49.466
   6       0.205   -32.643    32.437    -2.159   -46.644    17.043
   7      -5.169     5.889    -0.720   -35.786    32.598   -36.184
   8      38.205   -39.171     0.965   -35.108    53.041    13.106
   9      37.992   -55.351    17.359     3.741    45.295    -8.745
  10      -1.940   -27.617    29.557    -3.482    49.424    -6.493
  11      -2.125   -55.142    57.267   -23.808   -56.500   -18.273
  12     -38.740   -31.489    70.229   -13.297   -60.992    51.669
  13      -2.409   -32.352    34.761    -4.433    46.736     0.119
  14      37.463    21.530   -58.993    60.964     8.514   -25.195
  15     -14.007    -3.152    17.158   -38.768    27.503   -39.831
  16      26.184    -3.510   -22.673   -37.208    31.359   -13.523
  17     -32.147    87.970   -55.823    41.312    -9.657   -21.446
  18     -23.596    69.142   -45.546    17.113   -15.011    -2.513
  19      45.689   -61.944    16.255   -14.921   -47.298    10.180
  20       6.464    -0.345    -6.119    35.966   -40.822   -60.187
  21       0.488    54.901   -55.389    47.142    31.242    15.286
  22      23.335    -4.275   -19.060   -37.277    31.211   -11.942
  23     -37.461    40.334    -2.872    42.594    30.041    79.570
  24      23.538   -29.770     6.232   -33.471   -48.782     0.242
  25     -23.150    71.728   -48.578    21.943    19.096     2.394
  26     -55.934    74.093   -18.160    25.007    20.398    61.526
  27       4.307     1.099    -5.406   -23.149    24.516   -18.921
  28     -14.849    -5.063    19.912     4.110    39.550    -4.603
  29       6.842     9.178   -16.020   -40.320    29.677   -23.477
  30     -47.341   -22.576    69.917    -0.342   -27.403    15.672
  31      26.199    -6.116   -20.083   -34.999    34.769    30.674
  32      55.118    -2.033   -53.085   -14.039    42.900    22.451
  33      20.144   -24.010     3.866   -34.136     7.802    19.453
  34      44.967   -16.058   -28.908    31.169    31.388    33.259
```

For an error bar it is repeated in LAK+U, on a 5×3×3 mesh of k-points. Its settings, its last cycles and its gradients are:

```
ENCUT = 600
LASPH = True
EDIFF = 6.799999999999999e-06
ISMEAR = 0
SIGMA = 0.03
ISPIN = 2
LDAU = True
LDAUL = -1 2 -1
LDAUU = 0.0 4.5 0.0
METAGGA = LAK
LEFG = True
LHYPERFINE = True
NGYROMAG = 1 1 1

       N       E                     dE             d eps       ncg     rms          rms(c)
DAV:  23    -0.112935999073E+03   -0.81110E-03   -0.12325E-02 29448   0.649E-01    0.572E-02
DAV:  24    -0.112936044487E+03   -0.45414E-04   -0.43158E-04 29610   0.111E-01    0.521E-02
DAV:  25    -0.112936044660E+03   -0.17323E-06   -0.17489E-05 15093   0.571E-02
   1 F= -.11293604E+03 E0= -.11293604E+03  d E =-.261307E-55  mag=     2.9998

Electric field gradients (V/A^2)
---------------------------------------------------------------------
 ion       V_xx      V_yy      V_zz      V_xy      V_xz      V_yz
---------------------------------------------------------------------
   1      -3.694   -25.030    28.724   -17.038   -54.891     0.089
   2       2.276    16.325   -18.600   -38.038    26.550   -24.654
   3       0.878   -11.858    10.979    28.286   -39.076   -54.914
   4      15.338     7.603   -22.940   -51.330    26.197   -14.414
   5     -32.938   -14.581    47.519   -44.234   -16.947    45.599
   6      -0.256   -31.207    31.463    -0.855   -44.447    16.379
   7      -5.424     6.393    -0.969   -33.784    31.317   -34.951
   8      36.762   -36.520    -0.241   -34.553    49.724    11.074
   9      36.119   -52.714    16.594     3.952    41.826    -9.038
  10      -1.561   -26.839    28.401    -3.508    47.834    -6.228
  11      -0.063   -52.697    52.760   -22.219   -52.446   -18.599
  12     -36.244   -29.396    65.640   -11.729   -56.825    49.443
  13      -2.034   -31.834    33.867    -4.057    45.385     0.815
  14      35.293    18.793   -54.086    56.038     8.496   -24.096
  15     -13.312    -3.416    16.728   -37.339    25.272   -38.037
  16      23.932    -2.939   -20.994   -35.422    29.798   -13.419
  17     -31.536    83.448   -51.912    38.325    -8.866   -20.296
  18     -22.600    65.243   -42.642    15.694   -14.693    -2.150
  19      43.632   -56.926    13.294   -14.063   -44.182     7.764
  20       2.891     1.052    -3.943    33.027   -37.316   -56.943
  21       0.689    52.146   -52.835    42.788    29.204    14.065
  22      21.272    -4.368   -16.904   -35.394    30.447   -11.909
  23     -33.188    36.403    -3.216    41.081    26.694    76.086
  24      22.645   -27.686     5.041   -32.534   -45.247    -0.425
  25     -21.429    67.314   -45.886    21.712    18.445     2.724
  26     -49.095    68.262   -19.167    24.576    17.196    59.968
  27       4.642     0.251    -4.893   -23.325    25.232   -19.220
  28     -15.475    -5.096    20.571     2.243    39.508    -7.089
  29       8.868     7.006   -15.874   -40.629    30.715   -23.281
  30     -46.692   -23.845    70.537     1.762   -27.774    14.205
  31      46.187   -18.429   -27.757   -25.200    21.220    40.077
  32      50.086    -1.394   -48.692   -12.818    39.049    20.257
  33      19.167   -22.335     3.168   -32.263     7.076    17.410
  34      40.743   -14.281   -26.463    27.901    27.861    29.779
```

VASP's hyperfine couplings need a net moment, so for those the cell is run in r²SCAN with its spins parallel, as a strong field would leave them.

```
       N       E                     dE             d eps       ncg     rms          rms(c)
DAV:  44    -0.325036388555E+03   -0.13122E-04   -0.55882E-04 22314   0.134E-01    0.152E-02
DAV:  45    -0.325036403584E+03   -0.15030E-04   -0.53625E-05 13998   0.497E-02    0.106E-02
DAV:  46    -0.325036407081E+03   -0.34971E-05   -0.16215E-05 11127   0.346E-02
   1 F= -.32503641E+03 E0= -.32503641E+03  d E =-.120570E-41  mag=     5.0000
```

In r²SCAN, every nucleus was given a gyromagnetic ratio of 1 MHz/T, so a coupling in MHz, times half of the cell's moment of 5.000 μB, is a field in tesla.

```
Fermi contact (isotropic) hyperfine coupling parameter (MHz)
 -------------------------------------------------------------
  ion      A_pw      A_1PS     A_1AE     A_1c      A_tot
 -------------------------------------------------------------
   1      -0.143    -0.143    -0.168     0.130    -0.168
   2      -0.260    -0.260    -0.334     0.233    -0.334
   3       0.170     0.170     0.329    -0.146     0.329
   4      -0.218    -0.218    -0.285     0.196    -0.285
   5       0.147     0.147     0.267    -0.126     0.267
   6      -0.218    -0.218    -0.297     0.195    -0.298
   7      -0.221    -0.220    -0.287     0.198    -0.287
   8       0.130     0.129     0.274    -0.109     0.274
   9       0.075     0.075     0.167    -0.062     0.167
  10      -0.244    -0.243    -0.324     0.218    -0.324
  11       0.141     0.141     0.255    -0.121     0.256
  12       0.133     0.132     0.302    -0.111     0.302
  13      -0.242    -0.242    -0.323     0.217    -0.323
  14       0.137     0.136     0.246    -0.117     0.247
  15      -0.212    -0.212    -0.294     0.189    -0.294
  16      -0.224    -0.224    -0.298     0.200    -0.298
  17       0.129     0.129     0.338    -0.105     0.338
  18       0.082     0.081     0.176    -0.068     0.177
  19       0.173     0.172     0.320    -0.148     0.320
  20       0.168     0.168     0.309    -0.145     0.309
  21       0.126     0.125     0.233    -0.107     0.234
  22      -0.227    -0.227    -0.301     0.203    -0.301
  23       0.129     0.129     0.283    -0.108     0.283
  24       0.096     0.095     0.195    -0.081     0.195
  25       0.096     0.096     0.195    -0.081     0.195
  26       0.108     0.108     0.263    -0.089     0.264
  27       4.815     4.811     4.745    -7.449     4.749
  28       4.814     4.810     4.737    -7.447     4.741
  29       4.821     4.817     4.826    -7.460     4.830
  30       4.801     4.797     4.922    -7.425     4.926
  31       4.815     4.809     4.729    -7.451     4.735
  32      -0.000    -0.000    -0.057     0.000    -0.057
  33       0.001     0.001     0.131     0.001     0.132
  34       0.001     0.001     0.101     0.001     0.101

Dipolar hyperfine coupling parameters (MHz)
 ---------------------------------------------------------------------
  ion      A_xx      A_yy      A_zz      A_xy      A_xz      A_yz
 ---------------------------------------------------------------------
   1      -0.045     0.108    -0.062     0.036     0.042    -0.004
   2       0.023    -0.020    -0.003    -0.006    -0.068     0.046
   3      -0.353     0.233     0.120     0.160     0.044     0.474
   4       0.001     0.016    -0.018     0.060    -0.063     0.035
   5       0.153     0.127    -0.280     0.508    -0.155    -0.022
   6      -0.052     0.052    -0.000     0.018     0.032    -0.012
   7      -0.031    -0.006     0.037     0.062    -0.037     0.002
   8      -0.195     0.475    -0.279     0.255     0.038     0.002
   9      -0.276     0.442    -0.166     0.009     0.071    -0.155
  10       0.024    -0.009    -0.015    -0.003    -0.039    -0.012
  11      -0.055     0.199    -0.144     0.476     0.120     0.318
  12       0.117     0.083    -0.200     0.379    -0.040     0.045
  13       0.017     0.021    -0.039     0.025    -0.016     0.028
  14      -0.193    -0.139     0.333    -0.042    -0.230     0.415
  15       0.022    -0.046     0.023     0.053    -0.079     0.015
  16      -0.019     0.018     0.001     0.018    -0.032    -0.024
  17       0.191    -0.170    -0.022     0.037     0.048     0.115
  18       0.371    -0.134    -0.237    -0.155     0.221    -0.046
  19      -0.291     0.674    -0.384     0.115    -0.061     0.017
  20      -0.383     0.112     0.271     0.100    -0.015     0.502
  21      -0.109    -0.266     0.375     0.034    -0.471     0.091
  22      -0.014    -0.004     0.018     0.028    -0.014    -0.022
  23      -0.079    -0.111     0.190     0.189    -0.324    -0.147
  24      -0.117     0.316    -0.199     0.176    -0.050    -0.054
  25       0.245    -0.181    -0.064    -0.042    -0.397     0.053
  26       0.035    -0.101     0.066     0.092    -0.317    -0.076
  27      -0.304    -0.176     0.480     2.373    -2.379     1.845
  28       0.217     2.169    -2.385     0.355    -3.056     0.351
  29      -0.392    -0.584     0.975     2.818    -1.837     1.713
  30       1.668     2.052    -3.720     0.585     1.901    -0.683
  31      -2.881     1.147     1.734     2.347    -1.599     0.760
  32       0.004     0.003    -0.007     0.017     0.006    -0.002
  33       0.021    -0.007    -0.014     0.009    -0.016    -0.003
  34       0.012    -0.007    -0.005    -0.009    -0.000    -0.001
```

VASP's hyperfine couplings need a net moment, so for those the cell is run in LAK with its spins parallel, as a strong field would leave them.

```
       N       E                     dE             d eps       ncg     rms          rms(c)
DAV:  43    -0.112936469181E+03   -0.13802E-04   -0.11072E-04 16869   0.597E-02    0.557E-03
DAV:  44    -0.112936477137E+03   -0.79563E-05   -0.62506E-05 13593   0.528E-02    0.528E-03
DAV:  45    -0.112936481508E+03   -0.43709E-05   -0.17701E-05 13449   0.383E-02
   1 F= -.11293648E+03 E0= -.11293648E+03  d E =-.264575E-23  mag=     5.0000
```

In LAK, every nucleus was given a gyromagnetic ratio of 1 MHz/T, so a coupling in MHz, times half of the cell's moment of 5.000 μB, is a field in tesla.

```
Fermi contact (isotropic) hyperfine coupling parameter (MHz)
 -------------------------------------------------------------
  ion      A_pw      A_1PS     A_1AE     A_1c      A_tot
 -------------------------------------------------------------
   1      -0.153    -0.152    -0.207     0.136    -0.207
   2      -0.275    -0.274    -0.405     0.244    -0.406
   3       0.183     0.183     0.454    -0.151     0.454
   4      -0.232    -0.232    -0.345     0.206    -0.346
   5       0.154     0.154     0.377    -0.127     0.377
   6      -0.233    -0.232    -0.358     0.205    -0.358
   7      -0.234    -0.233    -0.348     0.207    -0.348
   8       0.140     0.140     0.378    -0.114     0.378
   9       0.078     0.078     0.244    -0.061     0.244
  10      -0.259    -0.259    -0.395     0.229    -0.396
  11       0.148     0.148     0.366    -0.122     0.366
  12       0.154     0.155     0.489    -0.121     0.488
  13      -0.257    -0.256    -0.396     0.227    -0.396
  14       0.141     0.141     0.351    -0.116     0.352
  15      -0.228    -0.227    -0.362     0.200    -0.363
  16      -0.239    -0.238    -0.366     0.211    -0.367
  17       0.155     0.155     0.540    -0.119     0.539
  18       0.083     0.083     0.251    -0.066     0.251
  19       0.182     0.181     0.441    -0.150     0.442
  20       0.178     0.178     0.429    -0.147     0.429
  21       0.129     0.129     0.330    -0.105     0.331
  22      -0.241    -0.240    -0.366     0.213    -0.367
  23       0.151     0.151     0.479    -0.118     0.479
  24       0.106     0.106     0.292    -0.086     0.292
  25       0.099     0.099     0.278    -0.079     0.278
  26       0.126     0.127     0.438    -0.097     0.438
  27       4.859     4.855     5.909    -7.481     5.913
  28       4.860     4.856     5.936    -7.481     5.940
  29       4.867     4.863     6.043    -7.493     6.047
  30       4.852     4.848     6.157    -7.464     6.161
  31       4.861     4.856     5.990    -7.485     5.996
  32      -0.000    -0.000    -0.079     0.000    -0.079
  33       0.001     0.001     0.127     0.001     0.127
  34       0.001     0.001     0.090     0.001     0.090

Dipolar hyperfine coupling parameters (MHz)
 ---------------------------------------------------------------------
  ion      A_xx      A_yy      A_zz      A_xy      A_xz      A_yz
 ---------------------------------------------------------------------
   1      -0.047     0.107    -0.060     0.034     0.042    -0.002
   2       0.022    -0.018    -0.004    -0.004    -0.068     0.046
   3      -0.347     0.228     0.119     0.160     0.043     0.468
   4       0.001     0.016    -0.017     0.059    -0.064     0.036
   5       0.148     0.127    -0.275     0.496    -0.151    -0.023
   6      -0.052     0.052    -0.000     0.017     0.034    -0.013
   7      -0.031    -0.005     0.036     0.061    -0.036     0.003
   8      -0.196     0.470    -0.274     0.245     0.039    -0.004
   9      -0.274     0.430    -0.156     0.010     0.069    -0.152
  10       0.027    -0.009    -0.018    -0.002    -0.038    -0.011
  11      -0.047     0.191    -0.143     0.470     0.121     0.310
  12       0.107     0.081    -0.188     0.378    -0.042     0.059
  13       0.017     0.021    -0.038     0.024    -0.017     0.029
  14      -0.188    -0.135     0.323    -0.046    -0.225     0.409
  15       0.021    -0.045     0.025     0.051    -0.079     0.016
  16      -0.019     0.019    -0.000     0.020    -0.033    -0.023
  17       0.186    -0.155    -0.031     0.041     0.047     0.114
  18       0.363    -0.130    -0.233    -0.154     0.212    -0.044
  19      -0.286     0.664    -0.378     0.116    -0.059     0.015
  20      -0.374     0.110     0.264     0.099    -0.015     0.495
  21      -0.108    -0.260     0.368     0.033    -0.462     0.081
  22      -0.013    -0.004     0.017     0.028    -0.014    -0.022
  23      -0.090    -0.105     0.195     0.191    -0.316    -0.136
  24      -0.115     0.313    -0.198     0.167    -0.053    -0.049
  25       0.240    -0.178    -0.063    -0.039    -0.386     0.052
  26       0.026    -0.087     0.060     0.090    -0.310    -0.070
  27      -0.307    -0.150     0.457     2.359    -2.385     1.851
  28       0.222     2.174    -2.396     0.346    -3.046     0.353
  29      -0.397    -0.608     1.005     2.824    -1.811     1.705
  30       1.676     2.048    -3.724     0.582     1.888    -0.694
  31      -2.944     1.186     1.758     2.328    -1.556     0.734
  32       0.004     0.004    -0.008     0.019     0.007    -0.002
  33       0.023    -0.010    -0.014     0.009    -0.018    -0.005
  34       0.015    -0.010    -0.005    -0.007     0.000    -0.002
```

At Sr1, atom 32 of the table, the tensor's principal values are 6.38, 70.57 and -76.96 V/Å². As 1 V/Å² is 10²⁰ V/m², Vzz = -7.696×10²¹ V/m², and η = |0.638 − (7.057)|/7.696 = 0.83. Its coupling is C_Q = eQVzz/h = 0.02418 × (305) × (-7.696) = -56.754 MHz.

| Site | Atoms | Vzz (10²¹ V/m²) | η |
| --- | --- | --- | --- |
| F1 | 1 | +7.318 ± 0.231 | 0.47 ± 0.01 |
| F2 | 1 | +6.619 ± 0.248 | 0.16 ± <0.01 |
| F3 | 1 | +8.987 ± 0.619 | 0.37 ± 0.01 |
| F4 | 1 | +7.511 ± 0.324 | 0.22 ± <0.01 |
| F5 | 1 | +9.036 ± 0.699 | 0.68 ± 0.03 |
| F6 | 1 | +6.796 ± 0.314 | 0.24 ± 0.03 |
| F7 | 1 | +7.007 ± 0.296 | 0.04 ± <0.01 |
| F8 | 1 | +7.981 ± 0.386 | 0.77 ± 0.02 |
| F9 | 1 | +7.418 ± 0.482 | 0.55 ± 0.04 |
| F10 | 1 | +6.625 ± 0.215 | 0.15 ± <0.01 |
| F11 | 1 | +9.148 ± 0.628 | 0.68 ± 0.03 |
| F12 | 1 | +11.630 ± 0.722 | 0.20 ± 0.01 |
| F13 | 1 | +6.653 ± 0.178 | 0.12 ± <0.01 |
| F14 | 1 | +9.170 ± 0.736 | 0.61 ± 0.02 |
| F15 | 1 | +7.253 ± 0.368 | 0.34 ± 0.03 |
| F16 | 1 | +6.439 ± 0.335 | 0.21 ± 0.01 |
| F17 | 1 | +10.421 ± 0.594 | 0.15 ± 0.01 |
| F18 | 1 | +7.242 ± 0.427 | 0.48 ± 0.01 |
| F19 | 1 | +8.276 ± 0.568 | 0.55 ± 0.02 |
| F20 | 1 | +9.159 ± 0.613 | 0.40 ± 0.02 |
| F21 | 1 | +8.807 ± 0.633 | 0.58 ± 0.03 |
| F22 | 1 | +6.232 ± 0.289 | 0.24 ± <0.01 |
| F23 | 1 | +11.857 ± 0.689 | 0.08 ± 0.05 |
| F24 | 1 | +7.131 ± 0.452 | 0.58 ± 0.03 |
| F25 | 1 | +7.690 ± 0.415 | 0.54 ± <0.01 |
| F26 | 1 | +11.082 ± 0.632 | 0.17 ± 0.08 |
| V1 | 1 | +4.487 ± 0.080 | 0.14 ± 0.01 |
| V2 | 1 | +4.578 ± 0.063 | 0.82 ± 0.02 |
| V3 | 1 | +6.564 ± 0.076 | 0.14 ± <0.01 |
| V4 | 1 | +7.835 ± 0.021 | 0.37 ± <0.01 |
| V5 | 1 | -6.970 ± 0.272 | 0.49 ± 0.05 |
| Sr1 | 1 | -7.696 ± 0.675 | 0.83 ± 0.01 |
| Sr2 | 1 | -5.056 ± 0.364 | 0.54 ± 0.03 |
| Sr3 | 1 | +7.539 ± 0.778 | 0.50 ± 0.01 |

| Site | Nucleus | C_Q (MHz) | Lines with no applied or hyperfine field (MHz) |
| --- | --- | --- | --- |
| V1 | ⁵¹V | -5.64 ± 0.10 | 0.43, 0.80, 1.21 |
| V2 | ⁵¹V | -5.76 ± 0.08 | 0.95, 0.75, 1.14 |
| V3 | ⁵¹V | -8.25 ± 0.10 | 0.63, 1.17, 1.77 |
| V4 | ⁵¹V | -9.85 ± 0.03 | 0.99, 1.33, 2.08 |
| V5 | ⁵¹V | +8.76 ± 0.34 | 1.03, 1.16, 1.83 |
| Sr1 | ⁸⁷Sr | -56.8 ± 5.0 | 7.6, 5.2, 6.2, 8.9 |
| Sr2 | ⁸⁷Sr | -37.3 ± 2.7 | 3.7, 2.9, 4.4, 6.1 |
| Sr3 | ⁸⁷Sr | +55.6 ± 5.7 | 5.2, 4.3, 6.6, 9.1 |

A contact field is the valence coupling A_tot and the core's A_1c together. The table's values are r²SCAN's, but for its last column. At V1 the field is (4.749 + (-7.449)) × 2.500 = -6.75 T. A negative field opposes the cell's net magnetic moment. Moments are those inside a sphere round each atom.

| Site | Moment (μB) | Valence part (T) | Core part (T) | Contact field (T) | Largest dipolar part (T) | Contact field in LAK (T) |
| --- | --- | --- | --- | --- | --- | --- |
| F1 | -0.018 | -0.42 | +0.33 | -0.10 ± 0.08 | +0.29 | -0.18 |
| F2 | -0.031 | -0.84 | +0.58 | -0.25 ± 0.15 | +0.23 | -0.41 |
| F3 | +0.019 | +0.82 | -0.37 | +0.46 ± 0.30 | +1.69 | +0.76 |
| F4 | -0.026 | -0.71 | +0.49 | -0.22 ± 0.13 | -0.27 | -0.35 |
| F5 | +0.016 | +0.67 | -0.32 | +0.35 ± 0.27 | +1.66 | +0.63 |
| F6 | -0.026 | -0.75 | +0.49 | -0.26 ± 0.13 | -0.18 | -0.38 |
| F7 | -0.027 | -0.72 | +0.50 | -0.22 ± 0.13 | -0.22 | -0.35 |
| F8 | +0.014 | +0.69 | -0.27 | +0.41 ± 0.25 | +1.40 | +0.66 |
| F9 | +0.008 | +0.42 | -0.16 | +0.26 ± 0.20 | +1.20 | +0.46 |
| F10 | -0.029 | -0.81 | +0.55 | -0.27 ± 0.15 | +0.12 | -0.42 |
| F11 | +0.015 | +0.64 | -0.30 | +0.34 ± 0.27 | +1.73 | +0.61 |
| F12 | +0.014 | +0.76 | -0.28 | +0.48 ± 0.44 | +1.20 | +0.92 |
| F13 | -0.029 | -0.81 | +0.54 | -0.27 ± 0.16 | -0.15 | -0.42 |
| F14 | +0.015 | +0.62 | -0.29 | +0.33 ± 0.27 | +1.58 | +0.59 |
| F15 | -0.026 | -0.74 | +0.47 | -0.26 ± 0.15 | +0.27 | -0.41 |
| F16 | -0.027 | -0.75 | +0.50 | -0.25 ± 0.15 | +0.13 | -0.39 |
| F17 | +0.014 | +0.85 | -0.26 | +0.58 ± 0.47 | -0.58 | +1.05 |
| F18 | +0.009 | +0.44 | -0.17 | +0.27 ± 0.19 | +1.21 | +0.46 |
| F19 | +0.019 | +0.80 | -0.37 | +0.43 ± 0.30 | +1.72 | +0.73 |
| F20 | +0.018 | +0.77 | -0.36 | +0.41 ± 0.30 | +1.76 | +0.71 |
| F21 | +0.013 | +0.59 | -0.27 | +0.32 ± 0.25 | +1.67 | +0.57 |
| F22 | -0.027 | -0.75 | +0.51 | -0.25 ± 0.14 | +0.11 | -0.39 |
| F23 | +0.014 | +0.71 | -0.27 | +0.44 ± 0.47 | +1.23 | +0.90 |
| F24 | +0.010 | +0.49 | -0.20 | +0.29 ± 0.23 | +0.97 | +0.52 |
| F25 | +0.010 | +0.49 | -0.20 | +0.29 ± 0.21 | +1.31 | +0.50 |
| F26 | +0.011 | +0.66 | -0.22 | +0.44 ± 0.42 | +0.99 | +0.85 |
| V1 | +0.784 | +11.87 | -18.62 | -6.75 ± 2.83 | -11.10 | -3.92 |
| V2 | +0.784 | +11.85 | -18.62 | -6.77 ± 2.91 | -11.10 | -3.85 |
| V3 | +0.784 | +12.08 | -18.65 | -6.58 ± 2.96 | -11.16 | -3.62 |
| V4 | +0.781 | +12.32 | -18.56 | -6.25 ± 2.99 | -11.07 | -3.26 |
| V5 | +0.782 | +11.84 | -18.63 | -6.79 ± 3.07 | -11.16 | -3.72 |
| Sr1 | +0.000 | -0.14 | +0.00 | -0.14 ± 0.06 | +0.05 | -0.20 |
| Sr2 | +0.000 | +0.33 | +0.00 | +0.33 ± 0.01 | +0.07 | +0.32 |
| Sr3 | +0.000 | +0.25 | +0.00 | +0.26 ± 0.03 | +0.04 | +0.23 |

### SrVF6, a competing phase

Within 0.02 Å its space group is P-1, and its cell of 8 atoms has these vectors in Å, which fix x, y and z: a₁ = (4.5833, -0.0104, 0.0025); a₂ = (-0.6751, 4.5644, 0.0055); a₃ = (-0.6687, -0.7771, 4.6608). Each atom's number in VASP's tables for this cell (a supercell has its own), its site and its fractional coordinates are:

```
  1 F1    0.42609 0.82460 0.74118
  2 F2    0.81973 0.73592 0.42342
  3 F2    0.18027 0.26408 0.57658
  4 F1    0.57391 0.17540 0.25882
  5 F3    0.25651 0.57019 0.17961
  6 F3    0.74349 0.42981 0.82039
  7 V1    0.50000 0.50000 0.50000
  8 Sr1   0.00000 0.00000 0.00000
```

| Site | Atoms in the cell | Neighbours (within 1.2 times either atom's nearest, as they are or scaled by covalent radii, with no atom but hydrogen between; a cation among anions lists only those) |
| --- | --- | --- |
| F1 | 2 | 1 V at 1.86 Å; 2 Sr at 2.62–2.70 Å |
| F2 | 2 | 1 V at 1.80 Å; 2 Sr at 2.67–2.81 Å |
| F3 | 2 | 1 V at 1.86 Å; 2 Sr at 2.63–2.69 Å |
| V1 | 1 | 6 F at 1.80–1.86 Å |
| Sr1 | 1 | 12 F at 2.62–2.81 Å |

The main run is in r²SCAN+U, on a 5×5×5 mesh of k-points. Its settings, its last cycles and its gradients are:

```
ENCUT = 600
LASPH = True
EDIFF = 1.6e-06
ISMEAR = 0
SIGMA = 0.03
ISPIN = 2
LDAU = True
LDAUL = -1 2 -1
LDAUU = 0.0 4.5 0.0
METAGGA = R2SCAN
LEFG = True
LHYPERFINE = True
NGYROMAG = 1 1 1

       N       E                     dE             d eps       ncg     rms          rms(c)
DAV:  32    -0.807262678591E+02   -0.31656E-04   -0.11246E-03 17792   0.272E-01    0.100E-02
DAV:  33    -0.807262792683E+02   -0.11409E-04   -0.61788E-05 12704   0.794E-02    0.490E-03
DAV:  34    -0.807262806204E+02   -0.13520E-05   -0.38288E-06 10248   0.243E-02
   1 F= -.80726281E+02 E0= -.80726281E+02  d E =-.307168E-20  mag=     1.0000

Electric field gradients (V/A^2)
---------------------------------------------------------------------
 ion       V_xx      V_yy      V_zz      V_xy      V_xz      V_yz
---------------------------------------------------------------------
   1      -0.487     9.236    -8.749   -14.216   -36.565    56.822
   2      10.593     1.082   -11.675    51.447   -13.934   -12.358
   3      10.593     1.082   -11.675    51.447   -13.934   -12.358
   4      -0.487     9.236    -8.749   -14.216   -36.565    56.822
   5      -9.720   -14.864    24.584    -7.203    51.874   -32.205
   6      -9.720   -14.864    24.584    -7.203    51.874   -32.205
   7      30.404    -8.243   -22.162    36.180   -58.163   -46.685
   8     -17.447   -10.729    28.176    15.238    10.861    13.634
```

For an error bar it is repeated in LAK+U, on a 5×5×5 mesh of k-points. Its settings, its last cycles and its gradients are:

```
ENCUT = 600
LASPH = True
EDIFF = 1.6e-06
ISMEAR = 0
SIGMA = 0.03
ISPIN = 2
LDAU = True
LDAUL = -1 2 -1
LDAUU = 0.0 4.5 0.0
METAGGA = LAK
LEFG = True
LHYPERFINE = True
NGYROMAG = 1 1 1

       N       E                     dE             d eps       ncg     rms          rms(c)
DAV:  61    -0.231134846428E+02   -0.46105E-05   -0.88887E-07  5648   0.135E-02    0.384E-02
DAV:  62    -0.231135280414E+02   -0.43399E-04   -0.15120E-04  9920   0.100E-01    0.383E-02
DAV:  63    -0.231135269720E+02    0.10694E-05   -0.37335E-06  8711   0.200E-02
   1 F= -.23113527E+02 E0= -.23113527E+02  d E =-.426140E-14  mag=     1.0000

Electric field gradients (V/A^2)
---------------------------------------------------------------------
 ion       V_xx      V_yy      V_zz      V_xy      V_xz      V_yz
---------------------------------------------------------------------
   1      -2.308     9.693    -7.385   -13.048   -33.846    53.551
   2      10.533     1.846   -12.379    49.735   -12.536   -11.078
   3      10.533     1.846   -12.379    49.735   -12.536   -11.078
   4      -2.308     9.693    -7.385   -13.048   -33.846    53.551
   5      -8.096   -16.247    24.343    -7.694    48.113   -29.388
   6      -8.096   -16.247    24.343    -7.694    48.113   -29.388
   7      31.459   -13.882   -17.577    26.864   -64.882   -49.554
   8     -15.637    -9.626    25.264    14.170    10.408    12.929
```

In r²SCAN, every nucleus was given a gyromagnetic ratio of 1 MHz/T, so a coupling in MHz, times half of the cell's moment of 1.000 μB, is a field in tesla.

```
Fermi contact (isotropic) hyperfine coupling parameter (MHz)
 -------------------------------------------------------------
  ion      A_pw      A_1PS     A_1AE     A_1c      A_tot
 -------------------------------------------------------------
   1       0.516     0.514     1.049    -0.436     1.051
   2      -0.841    -0.840    -1.000     0.760    -1.000
   3      -0.841    -0.840    -1.000     0.760    -1.000
   4       0.516     0.514     1.049    -0.436     1.051
   5       0.457     0.455     0.926    -0.386     0.928
   6       0.457     0.455     0.926    -0.386     0.928
   7      23.930    23.909    25.181   -36.995    25.201
   8       0.011     0.009     1.016     0.005     1.017

Dipolar hyperfine coupling parameters (MHz)
 ---------------------------------------------------------------------
  ion      A_xx      A_yy      A_zz      A_xy      A_xz      A_yz
 ---------------------------------------------------------------------
   1       0.347    -1.034     0.687    -0.960     1.647    -0.627
   2      -0.263    -0.251     0.515    -0.194    -0.035    -0.023
   3      -0.263    -0.251     0.515    -0.194    -0.035    -0.023
   4       0.347    -1.034     0.687    -0.960     1.647    -0.627
   5      -1.138     1.343    -0.205    -1.076    -0.333     1.352
   6      -1.138     1.343    -0.205    -1.076    -0.333     1.352
   7      -6.817     1.799     5.018   -11.871    11.142     8.323
   8       0.006     0.027    -0.034     0.038     0.052    -0.002
```

In LAK, every nucleus was given a gyromagnetic ratio of 1 MHz/T, so a coupling in MHz, times half of the cell's moment of 1.000 μB, is a field in tesla.

```
Fermi contact (isotropic) hyperfine coupling parameter (MHz)
 -------------------------------------------------------------
  ion      A_pw      A_1PS     A_1AE     A_1c      A_tot
 -------------------------------------------------------------
   1       0.518     0.517     1.439    -0.417     1.440
   2      -0.874    -0.871    -1.245     0.777    -1.248
   3      -0.874    -0.871    -1.245     0.777    -1.248
   4       0.518     0.517     1.439    -0.417     1.440
   5       0.481     0.479     1.358    -0.385     1.359
   6       0.481     0.479     1.358    -0.385     1.359
   7      24.221    24.197    31.527   -37.236    31.551
   8       0.011     0.010     1.121     0.005     1.122

Dipolar hyperfine coupling parameters (MHz)
 ---------------------------------------------------------------------
  ion      A_xx      A_yy      A_zz      A_xy      A_xz      A_yz
 ---------------------------------------------------------------------
   1       0.429    -1.084     0.655    -0.893     1.577    -0.554
   2      -0.308    -0.317     0.625    -0.202    -0.036    -0.048
   3      -0.308    -0.317     0.625    -0.202    -0.036    -0.048
   4       0.429    -1.084     0.655    -0.893     1.577    -0.554
   5      -1.231     1.466    -0.235    -0.915    -0.224     1.304
   6      -1.231     1.466    -0.235    -0.915    -0.224     1.304
   7      -7.158     2.692     4.465   -10.553    12.178     8.723
   8       0.006     0.037    -0.042     0.038     0.054    -0.012
```

At Sr1, atom 8 of the table, the tensor's principal values are -7.10, -29.69 and 36.79 V/Å². As 1 V/Å² is 10²⁰ V/m², Vzz = 3.679×10²¹ V/m², and η = |-0.710 − (-2.969)|/3.679 = 0.61. Its coupling is C_Q = eQVzz/h = 0.02418 × (305) × (3.679) = 27.132 MHz.

| Site | Atoms | Vzz (10²¹ V/m²) | η |
| --- | --- | --- | --- |
| F1 | 2 | +7.432 ± 0.437 | 0.72 ± 0.02 |
| F2 | 2 | +6.220 ± 0.222 | 0.47 ± 0.02 |
| F3 | 2 | +7.274 ± 0.423 | 0.45 ± 0.06 |
| V1 | 1 | +9.788 ± 0.154 | 0.42 ± 0.12 |
| Sr1 | 1 | +3.679 ± 0.292 | 0.61 ± 0.01 |

| Site | Nucleus | C_Q (MHz) | Lines with no applied or hyperfine field (MHz) |
| --- | --- | --- | --- |
| V1 | ⁵¹V | -12.31 ± 0.19 | 1.32, 1.65, 2.59 |
| Sr1 | ⁸⁷Sr | +27.13 ± 2.15 | 2.92, 2.19, 3.13, 4.38 |

A contact field is the valence coupling A_tot and the core's A_1c together. The table's values are r²SCAN's, but for its last column. At V1 the field is (25.201 + (-36.995)) × 0.500 = -5.90 T. A negative field opposes the cell's net magnetic moment. Moments are those inside a sphere round each atom.

| Site | Moment (μB) | Valence part (T) | Core part (T) | Contact field (T) | Largest dipolar part (T) | Contact field in LAK (T) |
| --- | --- | --- | --- | --- | --- | --- |
| F1 | +0.011 | +0.53 | -0.22 | +0.31 ± 0.20 | +1.26 | +0.51 |
| F2 | -0.021 | -0.50 | +0.38 | -0.12 ± 0.12 | +0.26 | -0.24 |
| F3 | +0.010 | +0.46 | -0.19 | +0.27 ± 0.22 | +1.23 | +0.49 |
| V1 | +0.794 | +12.60 | -18.50 | -5.90 ± 3.05 | -11.12 | -2.84 |
| Sr1 | +0.000 | +0.51 | +0.00 | +0.51 ± 0.05 | -0.04 | +0.56 |

### VF4, a competing phase

Within 0.02 Å its space group is P21/c, and its cell of 10 atoms has these vectors in Å, which fix x, y and z: a₁ = (0.0000, -4.9055, 0.0000); a₂ = (-5.2078, 0.0000, 0.0116); a₃ = (2.4952, 0.0000, -4.6924). Each atom's number in VASP's tables for this cell (a supercell has its own), its site and its fractional coordinates are:

```
  1 F1    0.37310 0.15066 0.86651
  2 F1    0.87310 0.84934 0.63349
  3 F1    0.62690 0.84934 0.13349
  4 F1    0.12690 0.15066 0.36651
  5 F2    0.31579 0.60673 0.35550
  6 F2    0.81579 0.39327 0.14450
  7 F2    0.68421 0.39327 0.64450
  8 F2    0.18421 0.60673 0.85550
  9 V1    0.00000 0.50000 0.50000
 10 V1    0.50000 0.50000 0.00000
```

| Site | Atoms in the cell | Neighbours (within 1.2 times either atom's nearest, as they are or scaled by covalent radii, with no atom but hydrogen between; a cation among anions lists only those) |
| --- | --- | --- |
| F1 | 4 | 1 V at 1.73 Å |
| F2 | 4 | 2 V at 1.92 Å |
| V1 | 2 | 6 F at 1.73–1.92 Å |

The main run is in r²SCAN+U, on a 5×5×5 mesh of k-points. Its settings, its last cycles and its gradients are:

```
ENCUT = 600
LASPH = True
EDIFF = 2e-06
ISMEAR = 0
SIGMA = 0.03
ISPIN = 2
LDAU = True
LDAUL = -1 2
LDAUU = 0.0 4.5
METAGGA = R2SCAN
LEFG = True
LHYPERFINE = True
NGYROMAG = 1 1

       N       E                     dE             d eps       ncg     rms          rms(c)
DAV:  21    -0.828293194731E+02   -0.12047E-04   -0.10659E-04  7997   0.122E-01    0.115E-02
DAV:  22    -0.828293224565E+02   -0.29834E-05   -0.31226E-05  7247   0.548E-02    0.650E-03
DAV:  23    -0.828293224358E+02    0.20666E-07   -0.33920E-06  5060   0.355E-02
   1 F= -.82829322E+02 E0= -.82829322E+02  d E =-.203156E-34  mag=     2.0000

Electric field gradients (V/A^2)
---------------------------------------------------------------------
 ion       V_xx      V_yy      V_zz      V_xy      V_xz      V_yz
---------------------------------------------------------------------
   1      20.548   -11.841    -8.706    15.641    16.715     5.083
   2      20.548   -11.841    -8.706   -15.641    16.715    -5.083
   3      20.548   -11.841    -8.706    15.641    16.715     5.083
   4      20.548   -11.841    -8.706   -15.641    16.715    -5.083
   5     -45.097    21.768    23.329    53.429   -32.924   -75.298
   6     -45.097    21.768    23.329   -53.429   -32.924    75.298
   7     -45.097    21.768    23.329    53.429   -32.924   -75.298
   8     -45.097    21.768    23.329   -53.429   -32.924    75.298
   9     -25.453    13.404    12.049    22.963   -22.539    12.099
  10     -25.453    13.404    12.049   -22.963   -22.539   -12.099
```

For an error bar it is repeated in LAK+U, on a 5×5×5 mesh of k-points. Its settings, its last cycles and its gradients are:

```
ENCUT = 600
LASPH = True
EDIFF = 2e-06
ISMEAR = 0
SIGMA = 0.03
ISPIN = 2
LDAU = True
LDAUL = -1 2
LDAUU = 0.0 4.5
METAGGA = LAK
LEFG = True
LHYPERFINE = True
NGYROMAG = 1 1

       N       E                     dE             d eps       ncg     rms          rms(c)
DAV:  21    -0.438612364097E+02   -0.17266E-04   -0.17725E-04  9173   0.149E-01    0.128E-02
DAV:  22    -0.438612413403E+02   -0.49306E-05   -0.20913E-05  7690   0.668E-02    0.485E-03
DAV:  23    -0.438612419088E+02   -0.56853E-06   -0.11197E-05  6293   0.487E-02
   1 F= -.43861242E+02 E0= -.43861242E+02  d E =-.797483E-40  mag=     2.0000

Electric field gradients (V/A^2)
---------------------------------------------------------------------
 ion       V_xx      V_yy      V_zz      V_xy      V_xz      V_yz
---------------------------------------------------------------------
   1      20.110   -11.398    -8.711    15.406    16.452     5.008
   2      20.110   -11.398    -8.711   -15.406    16.452    -5.008
   3      20.110   -11.398    -8.711    15.406    16.452     5.008
   4      20.110   -11.398    -8.711   -15.406    16.452    -5.008
   5     -42.910    20.714    22.197    50.124   -31.478   -70.875
   6     -42.910    20.714    22.197   -50.124   -31.478    70.875
   7     -42.910    20.714    22.197    50.124   -31.478   -70.875
   8     -42.910    20.714    22.197   -50.124   -31.478    70.875
   9     -24.831    13.020    11.811    22.228   -21.652    11.785
  10     -24.831    13.020    11.811   -22.228   -21.652   -11.785
```

In r²SCAN, every nucleus was given a gyromagnetic ratio of 1 MHz/T, so a coupling in MHz, times half of the cell's moment of 2.000 μB, is a field in tesla.

```
Fermi contact (isotropic) hyperfine coupling parameter (MHz)
 -------------------------------------------------------------
  ion      A_pw      A_1PS     A_1AE     A_1c      A_tot
 -------------------------------------------------------------
   1      -0.929    -0.929    -1.160     0.837    -1.161
   2      -0.929    -0.929    -1.160     0.837    -1.161
   3      -0.929    -0.929    -1.160     0.837    -1.161
   4      -0.929    -0.929    -1.160     0.837    -1.161
   5       0.473     0.472     1.029    -0.397     1.030
   6       0.473     0.472     1.029    -0.397     1.030
   7       0.473     0.472     1.029    -0.397     1.030
   8       0.473     0.472     1.029    -0.397     1.030
   9      12.280    12.268    10.218   -19.019    10.230
  10      12.280    12.268    10.218   -19.019    10.230

Dipolar hyperfine coupling parameters (MHz)
 ---------------------------------------------------------------------
  ion      A_xx      A_yy      A_zz      A_xy      A_xz      A_yz
 ---------------------------------------------------------------------
   1       0.145    -0.051    -0.094     0.089     0.097     0.041
   2       0.145    -0.051    -0.094    -0.089     0.097    -0.041
   3       0.145    -0.051    -0.094     0.089     0.097     0.041
   4       0.145    -0.051    -0.094    -0.089     0.097    -0.041
   5      -0.594     0.423     0.171    -0.594    -0.507     0.830
   6      -0.594     0.423     0.171     0.594    -0.507    -0.830
   7      -0.594     0.423     0.171    -0.594    -0.507     0.830
   8      -0.594     0.423     0.171     0.594    -0.507    -0.830
   9      -7.029     3.426     3.603     5.179    -4.773     2.059
  10      -7.029     3.426     3.603    -5.179    -4.773    -2.059
```

In LAK, every nucleus was given a gyromagnetic ratio of 1 MHz/T, so a coupling in MHz, times half of the cell's moment of 2.000 μB, is a field in tesla.

```
Fermi contact (isotropic) hyperfine coupling parameter (MHz)
 -------------------------------------------------------------
  ion      A_pw      A_1PS     A_1AE     A_1c      A_tot
 -------------------------------------------------------------
   1      -0.993    -0.992    -1.431     0.883    -1.433
   2      -0.993    -0.992    -1.431     0.883    -1.433
   3      -0.993    -0.992    -1.431     0.883    -1.433
   4      -0.993    -0.992    -1.431     0.883    -1.433
   5       0.543     0.543     1.609    -0.431     1.609
   6       0.543     0.543     1.609    -0.431     1.609
   7       0.543     0.543     1.609    -0.431     1.609
   8       0.543     0.543     1.609    -0.431     1.609
   9      12.391    12.379    13.479   -19.091    13.491
  10      12.391    12.379    13.479   -19.091    13.491

Dipolar hyperfine coupling parameters (MHz)
 ---------------------------------------------------------------------
  ion      A_xx      A_yy      A_zz      A_xy      A_xz      A_yz
 ---------------------------------------------------------------------
   1       0.142    -0.051    -0.091     0.086     0.094     0.040
   2       0.142    -0.051    -0.091    -0.086     0.094    -0.040
   3       0.142    -0.051    -0.091     0.086     0.094     0.040
   4       0.142    -0.051    -0.091    -0.086     0.094    -0.040
   5      -0.603     0.424     0.178    -0.583    -0.517     0.807
   6      -0.603     0.424     0.178     0.583    -0.517    -0.807
   7      -0.603     0.424     0.178    -0.583    -0.517     0.807
   8      -0.603     0.424     0.178     0.583    -0.517    -0.807
   9      -7.017     3.423     3.593     5.194    -4.799     2.072
  10      -7.017     3.423     3.593    -5.194    -4.799    -2.072
```

At V1, atom 9 of the table, the tensor's principal values are 22.11, 25.02 and -47.13 V/Å². As 1 V/Å² is 10²⁰ V/m², Vzz = -4.713×10²¹ V/m², and η = |2.211 − (2.502)|/4.713 = 0.06. Its coupling is C_Q = eQVzz/h = 0.02418 × (-52) × (-4.713) = 5.926 MHz.

| Site | Atoms | Vzz (10²¹ V/m²) | η |
| --- | --- | --- | --- |
| F1 | 4 | +3.397 ± 0.060 | 0.11 ± <0.01 |
| F2 | 4 | +12.048 ± 0.679 | 0.26 ± <0.01 |
| V1 | 2 | -4.713 ± 0.149 | 0.06 ± 0.01 |

| Site | Nucleus | C_Q (MHz) | Lines with no applied or hyperfine field (MHz) |
| --- | --- | --- | --- |
| V1 | ⁵¹V | +5.93 ± 0.19 | 0.43, 0.84, 1.27 |

A contact field is the valence coupling A_tot and the core's A_1c together. The table's values are r²SCAN's, but for its last column. At V1 the field is (10.230 + (-19.019)) × 1.000 = -8.79 T. A negative field opposes the cell's net magnetic moment. Moments are those inside a sphere round each atom.

| Site | Moment (μB) | Valence part (T) | Core part (T) | Contact field (T) | Largest dipolar part (T) | Contact field in LAK (T) |
| --- | --- | --- | --- | --- | --- | --- |
| F1 | -0.045 | -1.16 | +0.84 | -0.32 ± 0.23 | +0.22 | -0.55 |
| F2 | +0.020 | +1.03 | -0.40 | +0.63 ± 0.54 | +1.44 | +1.18 |
| V1 | +0.792 | +10.23 | -19.02 | -8.79 ± 3.19 | -11.01 | -5.60 |

### Pictures

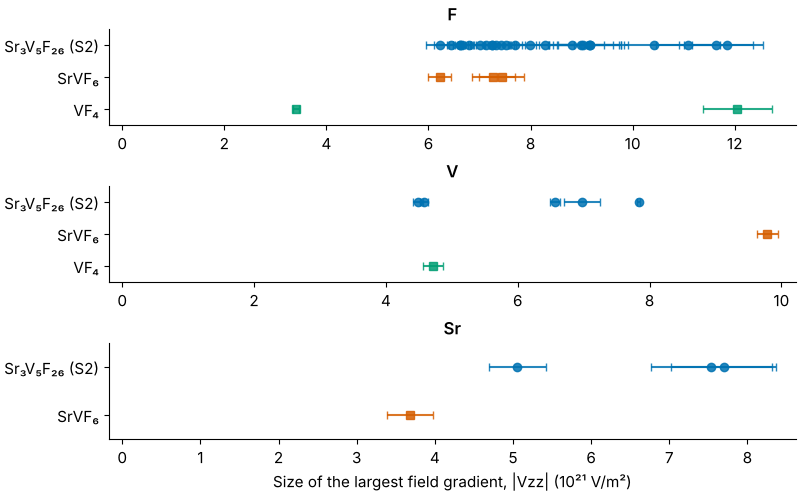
The size of the largest principal field gradient, |Vzz|, at each site of Sr3V5F26 (S2), as circles, and of its competing phases, as squares, in VASP's r²SCAN+U. A bar is the change to LAK. Each element has its own scale.

### Wall times

Each is the whole time from the start to the converged result. Like runs can differ several times over from one machine to another.

```
VASP, r²SCAN+U, field gradients and hyperfine couplings, Sr3V5F26 (S2), 34 atoms, 600 eV, 5×3×3 k-points: 15.7 min on 60 virtual CPU cores (Intel(R) Xeon(R) Processor)
VASP, LAK+U, field gradients and hyperfine couplings, Sr3V5F26 (S2), 34 atoms, 600 eV, 5×3×3 k-points: 11.8 min on 60 virtual CPU cores (AMD EPYC)
VASP, r²SCAN+U, field gradients and hyperfine couplings with parallel spins, Sr3V5F26 (S2), 34 atoms, 600 eV, 5×3×3 k-points: 16.5 min on 60 virtual CPU cores (Intel(R) Xeon(R) Processor)
VASP, LAK+U, field gradients and hyperfine couplings with parallel spins, Sr3V5F26 (S2), 34 atoms, 600 eV, 5×3×3 k-points: 26.1 min on 60 virtual CPU cores (AMD EPYC)
VASP, r²SCAN+U, field gradients and hyperfine couplings with parallel spins, SrVF6, 8 atoms, 600 eV, 5×5×5 k-points: 4.8 min on 16 virtual CPU cores (AMD EPYC)
VASP, LAK+U, field gradients and hyperfine couplings with parallel spins, SrVF6, 8 atoms, 600 eV, 5×5×5 k-points: 8.3 min on 16 virtual CPU cores (AMD EPYC)
VASP, r²SCAN+U, field gradients and hyperfine couplings with parallel spins, VF4, 10 atoms, 600 eV, 5×5×5 k-points: 3.3 min on 16 virtual CPU cores (Intel(R) Xeon(R) Processor @ 2.80GHz)
VASP, LAK+U, field gradients and hyperfine couplings with parallel spins, VF4, 10 atoms, 600 eV, 5×5×5 k-points: 3.9 min on 16 virtual CPU cores (AMD EPYC)
```

Further known sources of error: the PAW files or their frozen cores.

## Core-level photoemission of Sr3V5F26, polymorph S2

A core electron's binding energy is the cost of taking it out, and has two parts. The first is the depth of its level in the ground state, which follows the electrostatic potential at the atom. The second is the energy that the other electrons gain as they screen the hole. The second's change between crystals can outweigh the first's, so both are calculated. What the hole adds to the depth is E(hole) − E(ground) + the level in that supercell + the images' correction, or in a metal less the Fermi level in place of that correction. Softer PAW files move the zero of all levels, so a supercell's level differs from that in the crystal's own cell.

The depths come from the crystal's own cell, in r²SCAN+U at a cutoff of 500 eV, on the structure that r²SCAN+rVV10 relaxed. They are repeated in LAK, a meta-GGA of another design, for an error bar. A level includes exchange and correlation, and feels the potential over its own shell, so its shifts differ from shell to shell, and from those of the electrostatic potential at the core. The holes are made one at a time in supercells, in the same functional at 450 eV with the atoms held, and with softer PAW files for the atoms that only screen. They are made on sites that are picked to differ in depth and in neighbours, and each other site takes the screening of the one that is most like it in both.

Every energy with a hole holds a constant of that atom's PAW file, so the sums below aren't binding energies, and only their differences between crystals or sites have meaning. Each crystal's energies are counted from its own valence top, or from its Fermi level if it has no gap. A spectrometer counts from the Fermi level, whose place in a gap depends on the sample, so a measurement would shift all of one insulator's lines together, and their spacings are the safer test. Spin–orbit partners, multiplets and satellites aren't calculated.

Polymorph S2 has the space group P1 and 34 atoms in its cell.

Spins in S2 are collinear and opposed, the lowest order found in this cell; in SrVF6 are parallel (ferromagnetic), as relaxed, which need not be the lowest order; in VF4 are parallel (ferromagnetic), as relaxed, which need not be the lowest order. The atoms of S2 stay where they were relaxed with parallel spins, and ± leaves out relaxing them again. A hole's supercell may have them parallel. U − J is 4.5 eV on V (set by HSE06's gap), in r²SCAN and LAK alike. The orbitals' filling isn't controlled, so a shell that can be filled in several ways need not be in the lowest, or in the same one in every run.

For reference, SrVF6 and VF4 are relaxed in the same way and put through the same calculation. They made up the lowest mixture of competing phases at 0 K in the learned potential of the structure search. DFT may favour another mixture, so a sample that split could hold other phases, with other spectra.

### Sr3V5F26, polymorph S2

Within 0.02 Å its space group is P1, and its cell of 34 atoms has these vectors in Å, which fix x, y and z: a₁ = (5.1452, -0.0010, -0.0427); a₂ = (1.4350, 8.7719, -0.0129); a₃ = (0.9464, 4.0803, 10.1211). Each atom's number in VASP's tables for this cell (a supercell has its own), its site and its fractional coordinates are:

(This output is printed above, under “Field gradients and hyperfine fields at the nuclei of Sr3V5F26, polymorph S2”.)

(This table is printed above, under “Field gradients and hyperfine fields at the nuclei of Sr3V5F26, polymorph S2”.)

The ground state in r²SCAN+U, on a 5×3×3 mesh, where the highest filled level is at -0.2820 and the lowest empty one at 2.7439 eV. Its core levels, by atom, are:

```
       N       E                     dE             d eps       ncg     rms          rms(c)
DAV:  48    -0.324957372712E+03    0.29698E-05   -0.25498E-06 10400   0.220E-02
   1 F= -.32495737E+03 E0= -.32495737E+03  d E =-.191131E-58  mag=     3.0000

the core state eigenenergies are
   1-  1s   -668.3065
   2-  1s   -668.2094
   3-  1s   -667.1331
   4-  1s   -668.0471
   5-  1s   -667.6934
   6-  1s   -668.6086
   7-  1s   -668.1671
   8-  1s   -667.7524
   9-  1s   -668.0907
  10-  1s   -667.9476
  11-  1s   -667.6575
  12-  1s   -667.8670
  13-  1s   -667.9119
  14-  1s   -667.7626
  15-  1s   -668.0633
  16-  1s   -667.9786
  17-  1s   -668.3943
  18-  1s   -668.0140
  19-  1s   -667.4096
  20-  1s   -667.1103
  21-  1s   -667.5895
  22-  1s   -668.0101
  23-  1s   -668.0362
  24-  1s   -667.5980
  25-  1s   -667.6722
  26-  1s   -668.1280
  27-  1s  -5407.2669  2s   -613.5480  2p   -514.6976
  28-  1s  -5407.1110  2s   -613.3950  2p   -514.5442
  29-  1s  -5407.3202  2s   -613.5968  2p   -514.7470
  30-  1s  -5407.6516  2s   -613.9435  2p   -515.0921
  31-  1s  -5407.2338  2s   -613.5314  2p   -514.6799
  32-  1s -16011.0326  2s  -2177.9176  2p  -1939.1156  3s   -337.3626  3p   -259.0138
       3d   -129.2716
  33-  1s -16011.5090  2s  -2178.3871  2p  -1939.5861  3s   -337.8203  3p   -259.4713
       3d   -129.7290
  34-  1s -16011.2281  2s  -2178.1083  2p  -1939.3070  3s   -337.5453  3p   -259.1964
       3d   -129.4541
```

The ground state in LAK+U, on a 5×3×3 mesh, where the highest filled level is at -0.3547 and the lowest empty one at 2.8338 eV. Its core levels, by atom, are:

```
       N       E                     dE             d eps       ncg     rms          rms(c)
DAV:  58    -0.113162260345E+03    0.35387E-05   -0.13390E-05 13820   0.436E-02
   1 F= -.11316226E+03 E0= -.11316226E+03  d E =-.194774E-30  mag=     3.0000

the core state eigenenergies are
   1-  1s   -669.2445
   2-  1s   -669.1507
   3-  1s   -668.0641
   4-  1s   -668.9990
   5-  1s   -668.6266
   6-  1s   -669.5547
   7-  1s   -669.1194
   8-  1s   -668.6918
   9-  1s   -669.0237
  10-  1s   -668.8930
  11-  1s   -668.5969
  12-  1s   -668.8030
  13-  1s   -668.8639
  14-  1s   -668.6802
  15-  1s   -668.9989
  16-  1s   -668.9127
  17-  1s   -669.3336
  18-  1s   -668.9470
  19-  1s   -668.3285
  20-  1s   -668.0486
  21-  1s   -668.5279
  22-  1s   -668.9489
  23-  1s   -668.9854
  24-  1s   -668.5282
  25-  1s   -668.6122
  26-  1s   -669.0608
  27-  1s  -5416.0916  2s   -617.6944  2p   -519.2674
  28-  1s  -5415.9422  2s   -617.5481  2p   -519.1208
  29-  1s  -5416.1596  2s   -617.7579  2p   -519.3316
  30-  1s  -5416.4968  2s   -618.1077  2p   -519.6801
  31-  1s  -5416.0664  2s   -617.6840  2p   -519.2563
  32-  1s -16027.3813  2s  -2186.3927  2p  -1948.5015  3s   -341.2265  3p   -262.6642
       3d   -132.4341
  33-  1s -16027.8559  2s  -2186.8617  2p  -1948.9713  3s   -341.6859  3p   -263.1234
       3d   -132.8932
  34-  1s -16027.5749  2s  -2186.5820  2p  -1948.6913  3s   -341.4085  3p   -262.8460
       3d   -132.6159
```

A level's depth is the highest filled level less its own energy:

| Site | Shell | Depth in r²SCAN (eV) | Depth in LAK (eV) |
| --- | --- | --- | --- |
| F1 | 1s | 668.024 | 668.890 |
| F2 | 1s | 667.927 | 668.796 |
| F3 | 1s | 666.851 | 667.709 |
| F4 | 1s | 667.765 | 668.644 |
| F5 | 1s | 667.411 | 668.272 |
| F6 | 1s | 668.327 | 669.200 |
| F7 | 1s | 667.885 | 668.765 |
| F8 | 1s | 667.470 | 668.337 |
| F9 | 1s | 667.809 | 668.669 |
| F10 | 1s | 667.666 | 668.538 |
| F11 | 1s | 667.375 | 668.242 |
| F12 | 1s | 667.585 | 668.448 |
| F13 | 1s | 667.630 | 668.509 |
| F14 | 1s | 667.481 | 668.326 |
| F15 | 1s | 667.781 | 668.644 |
| F16 | 1s | 667.697 | 668.558 |
| F17 | 1s | 668.112 | 668.979 |
| F18 | 1s | 667.732 | 668.592 |
| F19 | 1s | 667.128 | 667.974 |
| F20 | 1s | 666.828 | 667.694 |
| F21 | 1s | 667.308 | 668.173 |
| F22 | 1s | 667.728 | 668.594 |
| F23 | 1s | 667.754 | 668.631 |
| F24 | 1s | 667.316 | 668.173 |
| F25 | 1s | 667.390 | 668.258 |
| F26 | 1s | 667.846 | 668.706 |
| V1 | 2p | 514.416 | 518.913 |
| V2 | 2p | 514.262 | 518.766 |
| V3 | 2p | 514.465 | 518.977 |
| V4 | 2p | 514.810 | 519.325 |
| V5 | 2p | 514.398 | 518.902 |
| Sr1 | 3d | 128.990 | 132.079 |
| Sr2 | 3d | 129.447 | 132.538 |
| Sr3 | 3d | 129.172 | 132.261 |

Its holes are made in a supercell of 68 atoms, in which a hole's images lie at least 9.5 Å away. The electron leaves the cell, whose charge a uniform background cancels.

The charge's images are screened by the electrons' permittivity, which r²SCAN gives, for independent particles and at zero frequency, as:

```
  frequency dependent      REAL DIELECTRIC FUNCTION (independent particle, no local field effects) density-density
     E(ev)        X           Y           Z
  ------------------------------------------------
    0.000000    2.698089    2.621058    2.691088
```

Only the diagonal is shown and used.

With it, Ewald's sum for a point charge in this supercell gives 0.796 eV, which the images have taken off the hole's energy and is added back.

A hole in F16's 1s shell, on a 3×3×2 mesh, with a net moment of 10 μB before it. The net moment is held, since making a hole flips no spin. The settings with the hole are below, and then the last cycles without it and with it.

```
ENCUT = 450
LREAL = Auto
NBANDS = 293
ISMEAR = 0
SIGMA = 0.03
ISPIN = 2
LDAU = True
LDAUL = -1 -1 2 -1
LDAUU = 0.0 0.0 4.5 0.0
METAGGA = R2SCAN
ICORELEVEL = 2
CLNT = 1
CLN = 1
CLL = 0
CLZ = 1
NELECT = 554.0
NUPDOWN = 10

       N       E                     dE             d eps       ncg     rms          rms(c)
DAV:  33    -0.620792610026E+03   -0.14500E-03   -0.68984E-04  9858   0.964E-02    0.655E-02
DAV:  34    -0.620792663348E+03   -0.53322E-04   -0.21236E-04  7527   0.772E-02
   1 F= -.62079266E+03 E0= -.62079266E+03  d E =-.475698E-65  mag=    10.0001
the core state eigenenergies are
   1-  1s   -669.1192

       N       E                     dE             d eps       ncg     rms          rms(c)
DAV:  38    -0.797967897794E+03   -0.11089E-02   -0.30212E-03 14799   0.258E-01    0.114E-01
DAV:  39    -0.797967908715E+03   -0.10921E-04   -0.38650E-04  8283   0.137E-01
   1 F= -.79796791E+03 E0= -.79796791E+03  d E =-.148989E-38  mag=    10.0000
```

VASP's list of core levels for the supercell without the hole has it at -669.1192 eV. So the hole adds (-797.968) − (-620.793) + (-669.119) + 0.796 = -845.499 eV to the level's depth.

A hole in F17's 1s shell, on a 3×3×2 mesh, with a net moment of 10 μB before it. The net moment is held, since making a hole flips no spin. The settings with the hole are below, and then the last cycles without it and with it.

```
ENCUT = 450
LREAL = Auto
NBANDS = 293
ISMEAR = 0
SIGMA = 0.03
ISPIN = 2
LDAU = True
LDAUL = -1 -1 2 -1
LDAUU = 0.0 0.0 4.5 0.0
METAGGA = R2SCAN
ICORELEVEL = 2
CLNT = 1
CLN = 1
CLL = 0
CLZ = 1
NELECT = 554.0
NUPDOWN = 10

       N       E                     dE             d eps       ncg     rms          rms(c)
DAV:  33    -0.620787171969E+03   -0.30414E-03   -0.17163E-03 14583   0.147E-01    0.719E-02
DAV:  34    -0.620787219134E+03   -0.47165E-04   -0.27068E-04  7806   0.103E-01
   1 F= -.62078722E+03 E0= -.62078722E+03  d E =-.467669E-11  mag=    10.0001
the core state eigenenergies are
   1-  1s   -669.5495

       N       E                     dE             d eps       ncg     rms          rms(c)
DAV:  21    -0.797033419060E+03   -0.15785E-03   -0.12441E-03 12342   0.115E-01    0.306E-02
DAV:  22    -0.797033484805E+03   -0.65745E-04   -0.33841E-04  8292   0.782E-02
   1 F= -.79703348E+03 E0= -.79703348E+03  d E =-.145735E-13  mag=    10.0000
```

VASP's list of core levels for the supercell without the hole has it at -669.5495 eV. So the hole adds (-797.033) − (-620.787) + (-669.549) + 0.796 = -845.000 eV to the level's depth.

The hole in V1 gave nothing, since the electrons didn't settle.

A hole in V4's 2p shell, on a 3×3×2 mesh, with a net moment of 10 μB before it. The atom's own moment goes from 0.78 to 1.71 μB. The net moment is held, since making a hole flips no spin. The hole pulls an empty level down to the valence top or below it, and the gap, which is negative if an empty level of one spin lies under a filled one of the other, goes from 3.01 to 1.25 eV. Electrons flow into that level, and the charge may spread. The settings with the hole are below, and then the last cycles without it and with it.

```
ENCUT = 450
LREAL = Auto
NBANDS = 293
ISMEAR = 0
SIGMA = 0.1
ISPIN = 2
LDAU = True
LDAUL = -1 2 2 -1
LDAUU = 0.0 4.5 4.5 0.0
METAGGA = R2SCAN
ICORELEVEL = 2
CLNT = 2
CLN = 2
CLL = 1
CLZ = 1
NELECT = 554.0
NUPDOWN = 10

       N       E                     dE             d eps       ncg     rms          rms(c)
DAV:  37    -0.620812663170E+03   -0.12891E-03   -0.71131E-04 10893   0.100E-01    0.485E-02
DAV:  38    -0.620812682722E+03   -0.19552E-04   -0.96353E-05  7347   0.687E-02
   1 F= -.62081268E+03 E0= -.62081268E+03  d E =-.417132E-14  mag=    10.0001
the core state eigenenergies are
  53-  1s  -5408.4886  2s   -614.7965  2p   -515.9427

       N       E                     dE             d eps       ncg     rms          rms(c)
DAV:  38    -0.906028654815E+03   -0.23991E-03   -0.10660E-03 12396   0.121E-01    0.719E-02
DAV:  39    -0.906028688020E+03   -0.33205E-04   -0.12303E-04  7680   0.772E-02
   1 F= -.90602869E+03 E0= -.90597978E+03  d E =-.978253E-01  mag=    10.0000
```

VASP's list of core levels for the supercell without the hole has it at -515.9427 eV. So the hole adds (-905.980) − (-620.813) + (-515.943) + 0.796 = -800.314 eV to the level's depth.

A hole in Sr2's 3d shell, on a 3×3×2 mesh, with a net moment of 10 μB before it. The net moment is held, since making a hole flips no spin. The settings with the hole are below, and then the last cycles without it and with it.

```
ENCUT = 450
LREAL = Auto
NBANDS = 293
ISMEAR = 0
SIGMA = 0.03
ISPIN = 2
LDAU = True
LDAUL = -1 2 -1 -1
LDAUU = 0.0 4.5 0.0 0.0
METAGGA = R2SCAN
ICORELEVEL = 2
CLNT = 3
CLN = 3
CLL = 2
CLZ = 1
NELECT = 554.0
NUPDOWN = 10

       N       E                     dE             d eps       ncg     rms          rms(c)
DAV:  42    -0.625546833579E+03   -0.22940E-03   -0.13402E-03 13395   0.111E-01    0.496E-02
DAV:  43    -0.625546858818E+03   -0.25239E-04   -0.13757E-04  7410   0.747E-02
   1 F= -.62554686E+03 E0= -.62554686E+03  d E =-.211713E-17  mag=    10.0000
the core state eigenenergies are
  63-  1s -16012.3134  2s  -2179.1902  2p  -1940.3893  3s   -338.6212  3p   -260.2721
       3d   -130.5298

       N       E                     dE             d eps       ncg     rms          rms(c)
DAV:  14    -0.748659903760E+03   -0.59183E-04   -0.22117E-03 18606   0.217E-01    0.115E-01
DAV:  15    -0.748659919998E+03   -0.16237E-04   -0.29855E-04  8616   0.111E-01
   1 F= -.74865992E+03 E0= -.74865992E+03  d E =-.408391E-11  mag=    10.0000
```

VASP's list of core levels for the supercell without the hole has it at -130.5298 eV. So the hole adds (-748.660) − (-625.547) + (-130.530) + 0.796 = -252.847 eV to the level's depth.

A hole in Sr3's 3d shell, on a 3×3×2 mesh, with a net moment of 10 μB before it. The net moment is held, since making a hole flips no spin. The settings with the hole are below, and then the last cycles without it and with it.

```
ENCUT = 450
LREAL = Auto
NBANDS = 293
ISMEAR = 0
SIGMA = 0.03
ISPIN = 2
LDAU = True
LDAUL = -1 2 -1 -1
LDAUU = 0.0 4.5 0.0 0.0
METAGGA = R2SCAN
ICORELEVEL = 2
CLNT = 3
CLN = 3
CLL = 2
CLZ = 1
NELECT = 554.0
NUPDOWN = 10

       N       E                     dE             d eps       ncg     rms          rms(c)
DAV:  31    -0.625548173705E+03   -0.45625E-03   -0.30644E-03 15897   0.187E-01    0.460E-02
DAV:  32    -0.625548228600E+03   -0.54894E-04   -0.51785E-04  9678   0.174E-01
   1 F= -.62554823E+03 E0= -.62554823E+03  d E =-.104432E-15  mag=    10.0001
the core state eigenenergies are
  63-  1s -16012.0282  2s  -2178.9070  2p  -1940.1058  3s   -338.3415  3p   -259.9925
       3d   -130.2502

       N       E                     dE             d eps       ncg     rms          rms(c)
DAV:  27    -0.748938932901E+03   -0.17319E-03   -0.50009E-04  9408   0.111E-01    0.395E-02
DAV:  28    -0.748938997818E+03   -0.64916E-04   -0.35931E-04  8067   0.989E-02
   1 F= -.74893900E+03 E0= -.74893900E+03  d E =-.438221E-12  mag=    10.0000
```

VASP's list of core levels for the supercell without the hole has it at -130.2502 eV. So the hole adds (-748.939) − (-625.548) + (-130.250) + 0.796 = -252.845 eV to the level's depth.

| Site | Depth (eV) | Hole taken from | What it adds (eV) | Sum (eV) |
| --- | --- | --- | --- | --- |
| F1 | 668.024 | F16 | -845.499 | -177.474 |
| F2 | 667.927 | F16 | -845.499 | -177.572 |
| F3 | 666.851 | F16 | -845.499 | -178.648 |
| F4 | 667.765 | F16 | -845.499 | -177.734 |
| F5 | 667.411 | F16 | -845.499 | -178.088 |
| F6 | 668.327 | F16 | -845.499 | -177.172 |
| F7 | 667.885 | F16 | -845.499 | -177.614 |
| F8 | 667.470 | F16 | -845.499 | -178.029 |
| F9 | 667.809 | F16 | -845.499 | -177.690 |
| F10 | 667.666 | F16 | -845.499 | -177.833 |
| F11 | 667.375 | F16 | -845.499 | -178.123 |
| F12 | 667.585 | F17 | -845.000 | -177.415 |
| F13 | 667.630 | F16 | -845.499 | -177.869 |
| F14 | 667.481 | F16 | -845.499 | -178.018 |
| F15 | 667.781 | F16 | -845.499 | -177.718 |
| F16 | 667.697 | F16 | -845.499 | -177.802 |
| F17 | 668.112 | F17 | -845.000 | -176.888 |
| F18 | 667.732 | F16 | -845.499 | -177.767 |
| F19 | 667.128 | F16 | -845.499 | -178.371 |
| F20 | 666.828 | F16 | -845.499 | -178.671 |
| F21 | 667.308 | F16 | -845.499 | -178.191 |
| F22 | 667.728 | F16 | -845.499 | -177.771 |
| F23 | 667.754 | F17 | -845.000 | -177.246 |
| F24 | 667.316 | F16 | -845.499 | -178.183 |
| F25 | 667.390 | F16 | -845.499 | -178.109 |
| F26 | 667.846 | F17 | -845.000 | -177.154 |
| V1 | 514.416 | V4 | -800.314 | -285.899 |
| V2 | 514.262 | V4 | -800.314 | -286.052 |
| V3 | 514.465 | V4 | -800.314 | -285.849 |
| V4 | 514.810 | V4 | -800.314 | -285.504 |
| V5 | 514.398 | V4 | -800.314 | -285.916 |
| Sr1 | 128.990 | Sr3 | -252.845 | -123.856 |
| Sr2 | 129.447 | Sr2 | -252.847 | -123.400 |
| Sr3 | 129.172 | Sr3 | -252.845 | -123.673 |

### SrVF6, a competing phase

Within 0.02 Å its space group is P-1, and its cell of 8 atoms has these vectors in Å, which fix x, y and z: a₁ = (4.5833, -0.0104, 0.0025); a₂ = (-0.6751, 4.5644, 0.0055); a₃ = (-0.6687, -0.7771, 4.6608). Each atom's number in VASP's tables for this cell (a supercell has its own), its site and its fractional coordinates are:

```
  1 F1    0.42609 0.82460 0.74118
  2 F2    0.81973 0.73592 0.42342
  3 F2    0.18027 0.26408 0.57658
  4 F1    0.57391 0.17540 0.25882
  5 F3    0.25651 0.57019 0.17961
  6 F3    0.74349 0.42981 0.82039
  7 V1    0.50000 0.50000 0.50000
  8 Sr1   0.00000 0.00000 0.00000
```

(This table is printed above, under “Field gradients and hyperfine fields at the nuclei of Sr3V5F26, polymorph S2”.)

The ground state in r²SCAN+U, on a 5×5×5 mesh, where the highest filled level is at 0.9550 and the lowest empty one at 4.3317 eV. Its core levels, by atom, are:

```
       N       E                     dE             d eps       ncg     rms          rms(c)
DAV:  38    -0.807092965797E+02   -0.56163E-06   -0.92387E-07  7576   0.141E-02
   1 F= -.80709297E+02 E0= -.80709297E+02  d E =-.366824E-61  mag=     1.0000

the core state eigenenergies are
   1-  1s   -666.3121
   2-  1s   -666.8706
   3-  1s   -666.8706
   4-  1s   -666.3121
   5-  1s   -666.3070
   6-  1s   -666.3070
   7-  1s  -5405.8938  2s   -612.2007  2p   -513.3476
   8-  1s -16010.2694  2s  -2177.1391  2p  -1938.3394  3s   -336.5531  3p   -258.2037
       3d   -128.4614
```

The ground state in LAK+U, on a 5×5×5 mesh, where the highest filled level is at 0.9010 and the lowest empty one at 4.4301 eV. Its core levels, by atom, are:

```
       N       E                     dE             d eps       ncg     rms          rms(c)
DAV:  79    -0.231597996326E+02   -0.45606E-06   -0.42393E-06  7848   0.211E-02
   1 F= -.23159800E+02 E0= -.23159800E+02  d E =-.706477E-14  mag=     1.0000

the core state eigenenergies are
   1-  1s   -667.2168
   2-  1s   -667.8052
   3-  1s   -667.8052
   4-  1s   -667.2168
   5-  1s   -667.2118
   6-  1s   -667.2118
   7-  1s  -5414.7130  2s   -616.3381  2p   -517.9091
   8-  1s -16026.5861  2s  -2185.5838  2p  -1947.6946  3s   -340.3897  3p   -261.8269
       3d   -131.5968
```

A level's depth is the highest filled level less its own energy:

| Site | Shell | Depth in r²SCAN (eV) | Depth in LAK (eV) |
| --- | --- | --- | --- |
| F1 | 1s | 667.267 | 668.118 |
| F2 | 1s | 667.826 | 668.706 |
| F3 | 1s | 667.262 | 668.113 |
| V1 | 2p | 514.303 | 518.810 |
| Sr1 | 3d | 129.416 | 132.498 |

Its holes are made in a supercell of 48 atoms, in which a hole's images lie at least 8.4 Å away. The electron leaves the cell, whose charge a uniform background cancels.

The charge's images are screened by the electrons' permittivity, which r²SCAN gives, for independent particles and at zero frequency, as:

```
  frequency dependent      REAL DIELECTRIC FUNCTION (independent particle, no local field effects) density-density
     E(ev)        X           Y           Z          XY          YZ          ZX
  --------------------------------------------------------------------------------------------------------------
    0.000000    2.825000    2.790064    2.777106    0.118727    0.020118    0.009691
```

With it, Ewald's sum for a point charge in this supercell gives 0.883 eV, which the images have taken off the hole's energy and is added back.

A hole in F1's 1s shell, on a 3×3×3 mesh, with a net moment of 6 μB before it. The net moment is held, since making a hole flips no spin. The settings with the hole are below, and then the last cycles without it and with it.

```
ENCUT = 450
LREAL = Auto
NBANDS = 206
ISMEAR = 0
SIGMA = 0.03
ISPIN = 2
LDAU = True
LDAUL = -1 -1 2 -1
LDAUU = 0.0 0.0 4.5 0.0
METAGGA = R2SCAN
ICORELEVEL = 2
CLNT = 1
CLN = 1
CLL = 0
CLZ = 1
NELECT = 390.0
NUPDOWN = 6

       N       E                     dE             d eps       ncg     rms          rms(c)
DAV:  38    -0.455421816777E+03   -0.56840E-04   -0.18618E-04  9450   0.751E-02    0.312E-02
DAV:  39    -0.455421847158E+03   -0.30380E-04   -0.89959E-05  7335   0.831E-02
   1 F= -.45542185E+03 E0= -.45542185E+03  d E =-.194096E-59  mag=     6.0000
the core state eigenenergies are
   1-  1s   -667.6909

       N       E                     dE             d eps       ncg     rms          rms(c)
DAV:  23    -0.633730294332E+03   -0.59513E-04   -0.15736E-04  7506   0.811E-02    0.261E-02
DAV:  24    -0.633730331516E+03   -0.37184E-04   -0.13493E-04  8037   0.791E-02
   1 F= -.63373033E+03 E0= -.63373033E+03  d E =-.708211E-38  mag=     6.0000
```

VASP's list of core levels for the supercell without the hole has it at -667.6909 eV. So the hole adds (-633.730) − (-455.422) + (-667.691) + 0.883 = -845.117 eV to the level's depth.

A hole in F2's 1s shell, on a 3×3×3 mesh, with a net moment of 6 μB before it. The net moment is held, since making a hole flips no spin. The settings with the hole are below, and then the last cycles without it and with it.

```
ENCUT = 450
LREAL = Auto
NBANDS = 206
ISMEAR = 0
SIGMA = 0.03
ISPIN = 2
LDAU = True
LDAUL = -1 -1 2 -1
LDAUU = 0.0 0.0 4.5 0.0
METAGGA = R2SCAN
ICORELEVEL = 2
CLNT = 1
CLN = 1
CLL = 0
CLZ = 1
NELECT = 390.0
NUPDOWN = 6

       N       E                     dE             d eps       ncg     rms          rms(c)
DAV:  41    -0.455423309878E+03   -0.16836E-03   -0.34436E-04  8784   0.102E-01    0.479E-02
DAV:  42    -0.455423345326E+03   -0.35448E-04   -0.16291E-04  8802   0.638E-02
   1 F= -.45542335E+03 E0= -.45542335E+03  d E =-.161585E-16  mag=     6.0000
the core state eigenenergies are
   1-  1s   -668.2354

       N       E                     dE             d eps       ncg     rms          rms(c)
DAV:  39    -0.633517166415E+03   -0.90592E-03   -0.11981E-04  8658   0.106E-01    0.304E-01
DAV:  40    -0.633517141988E+03    0.24427E-04   -0.58712E-05  7983   0.840E-02
   1 F= -.63351714E+03 E0= -.63351714E+03  d E =-.318382E-13  mag=     6.0000
```

VASP's list of core levels for the supercell without the hole has it at -668.2354 eV. So the hole adds (-633.517) − (-455.423) + (-668.235) + 0.883 = -845.447 eV to the level's depth.

A hole in F3's 1s shell, on a 3×3×3 mesh, with a net moment of 6 μB before it. The net moment is held, since making a hole flips no spin. The settings with the hole are below, and then the last cycles without it and with it.

```
ENCUT = 450
LREAL = Auto
NBANDS = 206
ISMEAR = 0
SIGMA = 0.03
ISPIN = 2
LDAU = True
LDAUL = -1 -1 2 -1
LDAUU = 0.0 0.0 4.5 0.0
METAGGA = R2SCAN
ICORELEVEL = 2
CLNT = 1
CLN = 1
CLL = 0
CLZ = 1
NELECT = 390.0
NUPDOWN = 6

       N       E                     dE             d eps       ncg     rms          rms(c)
DAV:  36    -0.455418719523E+03   -0.16703E-03   -0.49260E-04  8082   0.122E-01    0.994E-02
DAV:  37    -0.455418716460E+03    0.30635E-05   -0.12294E-04  7308   0.780E-02
   1 F= -.45541872E+03 E0= -.45541872E+03  d E =-.958955E-62  mag=     6.0002
the core state eigenenergies are
   1-  1s   -667.7030

       N       E                     dE             d eps       ncg     rms          rms(c)
DAV:  21    -0.633741830113E+03   -0.19627E-03   -0.77409E-04 13275   0.145E-01    0.413E-02
DAV:  22    -0.633741864854E+03   -0.34741E-04   -0.15467E-04  8127   0.788E-02
   1 F= -.63374186E+03 E0= -.63374186E+03  d E =-.102123E-18  mag=     6.0000
```

VASP's list of core levels for the supercell without the hole has it at -667.7030 eV. So the hole adds (-633.742) − (-455.419) + (-667.703) + 0.883 = -845.144 eV to the level's depth.

A hole in V1's 2p shell, on a 3×3×3 mesh, with a net moment of 6 μB before it. The atom's own moment goes from 0.79 to 1.72 μB. The net moment is held, since making a hole flips no spin. The hole pulls an empty level down to the valence top or below it, and the gap, which is negative if an empty level of one spin lies under a filled one of the other, goes from 3.36 to 1.61 eV. Electrons flow into that level, and the charge may spread. The settings with the hole are below, and then the last cycles without it and with it.

```
ENCUT = 450
LREAL = Auto
NBANDS = 206
ISMEAR = 0
SIGMA = 0.1
ISPIN = 2
LDAU = True
LDAUL = -1 2 2 -1
LDAUU = 0.0 4.5 4.5 0.0
METAGGA = R2SCAN
ICORELEVEL = 2
CLNT = 2
CLN = 2
CLL = 1
CLZ = 1
NELECT = 390.0
NUPDOWN = 6

       N       E                     dE             d eps       ncg     rms          rms(c)
DAV:  33    -0.455451507508E+03   -0.55142E-04   -0.26996E-04  7400   0.791E-02    0.431E-02
DAV:  34    -0.455451526468E+03   -0.18960E-04   -0.10392E-04  6944   0.712E-02
   1 F= -.45545153E+03 E0= -.45545153E+03  d E =-.147986E-17  mag=     6.0002
the core state eigenenergies are
  37-  1s  -5406.9660  2s   -613.2880  2p   -514.4327

       N       E                     dE             d eps       ncg     rms          rms(c)
DAV:  87    -0.741895210284E+03   -0.24973E-03   -0.11819E-03 12336   0.154E-01    0.827E-02
DAV:  88    -0.741895166405E+03    0.43879E-04   -0.22203E-04  7216   0.116E-01
   1 F= -.74189517E+03 E0= -.74184958E+03  d E =-.911704E-01  mag=     6.0000
```

VASP's list of core levels for the supercell without the hole has it at -514.4327 eV. So the hole adds (-741.850) − (-455.452) + (-514.433) + 0.883 = -799.948 eV to the level's depth.

A hole in Sr1's 3d shell, on a 3×3×3 mesh, with a net moment of 6 μB before it. The net moment is held, since making a hole flips no spin. The settings with the hole are below, and then the last cycles without it and with it.

```
ENCUT = 450
LREAL = Auto
NBANDS = 206
ISMEAR = 0
SIGMA = 0.03
ISPIN = 2
LDAU = True
LDAUL = -1 2 -1 -1
LDAUU = 0.0 4.5 0.0 0.0
METAGGA = R2SCAN
ICORELEVEL = 2
CLNT = 3
CLN = 3
CLL = 2
CLZ = 1
NELECT = 390.0
NUPDOWN = 6

       N       E                     dE             d eps       ncg     rms          rms(c)
DAV:  34    -0.460176463883E+03    0.40729E-04   -0.84673E-04  9344   0.146E-01    0.890E-02
DAV:  35    -0.460176496469E+03   -0.32586E-04   -0.14368E-04  7992   0.987E-02
   1 F= -.46017650E+03 E0= -.46017650E+03  d E =-.109380E-13  mag=     6.0000
the core state eigenenergies are
  43-  1s -16011.2763  2s  -2178.1445  2p  -1939.3450  3s   -337.5563  3p   -259.2068
       3d   -129.4646

       N       E                     dE             d eps       ncg     rms          rms(c)
DAV:  24    -0.584486184552E+03   -0.33320E-03   -0.12514E-03 12336   0.193E-01    0.543E-02
DAV:  25    -0.584486167785E+03    0.16767E-04   -0.17838E-04  7440   0.113E-01
   1 F= -.58448617E+03 E0= -.58448617E+03  d E =-.469669E-12  mag=     6.0000
```

VASP's list of core levels for the supercell without the hole has it at -129.4646 eV. So the hole adds (-584.486) − (-460.176) + (-129.465) + 0.883 = -252.892 eV to the level's depth.

| Site | Depth (eV) | Hole taken from | What it adds (eV) | Sum (eV) |
| --- | --- | --- | --- | --- |
| F1 | 667.267 | F1 | -845.117 | -177.850 |
| F2 | 667.826 | F2 | -845.447 | -177.621 |
| F3 | 667.262 | F3 | -845.144 | -177.882 |
| V1 | 514.303 | V1 | -799.948 | -285.646 |
| Sr1 | 129.416 | Sr1 | -252.892 | -123.475 |

### VF4, a competing phase

Within 0.02 Å its space group is P21/c, and its cell of 10 atoms has these vectors in Å, which fix x, y and z: a₁ = (0.0000, -4.9055, 0.0000); a₂ = (-5.2078, 0.0000, 0.0116); a₃ = (2.4952, 0.0000, -4.6924). Each atom's number in VASP's tables for this cell (a supercell has its own), its site and its fractional coordinates are:

(This output is printed above, under “Field gradients and hyperfine fields at the nuclei of Sr3V5F26, polymorph S2”.)

(This table is printed above, under “Field gradients and hyperfine fields at the nuclei of Sr3V5F26, polymorph S2”.)

The ground state in r²SCAN+U, on a 5×5×5 mesh, where the highest filled level is at -0.8429 and the lowest empty one at 2.8666 eV. Its core levels, by atom, are:

```
       N       E                     dE             d eps       ncg     rms          rms(c)
DAV:  24    -0.828087917205E+02   -0.39069E-06   -0.29457E-06  4928   0.325E-02
   1 F= -.82808792E+02 E0= -.82808792E+02  d E =-.892824E-22  mag=     2.0000

the core state eigenenergies are
   1-  1s   -667.9743
   2-  1s   -667.9743
   3-  1s   -667.9743
   4-  1s   -667.9743
   5-  1s   -668.4549
   6-  1s   -668.4549
   7-  1s   -668.4549
   8-  1s   -668.4549
   9-  1s  -5407.4602  2s   -613.7251  2p   -514.8760
  10-  1s  -5407.4602  2s   -613.7251  2p   -514.8760
```

The ground state in LAK+U, on a 5×5×5 mesh, where the highest filled level is at -0.9244 and the lowest empty one at 2.9948 eV. Its core levels, by atom, are:

```
       N       E                     dE             d eps       ncg     rms          rms(c)
DAV:  25    -0.439224446106E+02   -0.18919E-05   -0.23839E-06  4584   0.292E-02
   1 F= -.43922445E+02 E0= -.43922445E+02  d E =-.203763E-51  mag=     2.0000

the core state eigenenergies are
   1-  1s   -668.8828
   2-  1s   -668.8828
   3-  1s   -668.8828
   4-  1s   -668.8828
   5-  1s   -669.3715
   6-  1s   -669.3715
   7-  1s   -669.3715
   8-  1s   -669.3715
   9-  1s  -5416.2669  2s   -617.8537  2p   -519.4280
  10-  1s  -5416.2669  2s   -617.8537  2p   -519.4280
```

A level's depth is the highest filled level less its own energy:

| Site | Shell | Depth in r²SCAN (eV) | Depth in LAK (eV) |
| --- | --- | --- | --- |
| F1 | 1s | 667.131 | 667.958 |
| F2 | 1s | 667.612 | 668.447 |
| V1 | 2p | 514.033 | 518.504 |

Its holes are made in a supercell of 60 atoms, in which a hole's images lie at least 9.4 Å away. The electron leaves the cell, whose charge a uniform background cancels.

The charge's images are screened by the electrons' permittivity, which r²SCAN gives, for independent particles and at zero frequency, as:

```
  frequency dependent      REAL DIELECTRIC FUNCTION (independent particle, no local field effects) density-density
     E(ev)        X           Y           Z          XY          YZ          ZX
  --------------------------------------------------------------------------------------------------------------
    0.000000    3.593359    2.757612    2.742799    0.000000    0.000000    0.399253
```

With it, Ewald's sum for a point charge in this supercell gives 0.775 eV, which the images have taken off the hole's energy and is added back.

A hole in F1's 1s shell, on a 3×3×3 mesh, with a net moment of 12 μB before it. The net moment is held, since making a hole flips no spin. The settings with the hole are below, and then the last cycles without it and with it.

```
ENCUT = 450
LREAL = Auto
NBANDS = 261
ISMEAR = 0
SIGMA = 0.03
ISPIN = 2
LDAU = True
LDAUL = -1 -1 2
LDAUU = 0.0 0.0 4.5
METAGGA = R2SCAN
ICORELEVEL = 2
CLNT = 1
CLN = 1
CLL = 0
CLZ = 1
NELECT = 492.0
NUPDOWN = 12

       N       E                     dE             d eps       ncg     rms          rms(c)
DAV:  30    -0.495747818401E+03   -0.22481E-03   -0.87163E-04 12501   0.199E-01    0.249E-02
DAV:  31    -0.495747874898E+03   -0.56497E-04   -0.34687E-04 11943   0.926E-02
   1 F= -.49574787E+03 E0= -.49574787E+03  d E =-.961835E-42  mag=    12.0000
the core state eigenenergies are
   1-  1s   -668.8717

       N       E                     dE             d eps       ncg     rms          rms(c)
DAV:  21    -0.673322119897E+03   -0.37784E-03   -0.81822E-04 15129   0.173E-01    0.685E-02
DAV:  22    -0.673322107404E+03    0.12494E-04   -0.11538E-04 10944   0.928E-02
   1 F= -.67332211E+03 E0= -.67332211E+03  d E =-.906171E-14  mag=    12.0000
```

VASP's list of core levels for the supercell without the hole has it at -668.8717 eV. So the hole adds (-673.322) − (-495.748) + (-668.872) + 0.775 = -845.670 eV to the level's depth.

A hole in F2's 1s shell, on a 3×3×3 mesh, with a net moment of 12 μB before it. The net moment is held, since making a hole flips no spin. The settings with the hole are below, and then the last cycles without it and with it.

```
ENCUT = 450
LREAL = Auto
NBANDS = 261
ISMEAR = 0
SIGMA = 0.03
ISPIN = 2
LDAU = True
LDAUL = -1 -1 2
LDAUU = 0.0 0.0 4.5
METAGGA = R2SCAN
ICORELEVEL = 2
CLNT = 1
CLN = 1
CLL = 0
CLZ = 1
NELECT = 492.0
NUPDOWN = 12

       N       E                     dE             d eps       ncg     rms          rms(c)
DAV:  29    -0.495714908655E+03   -0.65727E-04   -0.55694E-04 10593   0.972E-02    0.319E-02
DAV:  30    -0.495714954256E+03   -0.45601E-04   -0.46300E-04 10602   0.971E-02
   1 F= -.49571495E+03 E0= -.49571495E+03  d E =-.516678E-36  mag=    12.0000
the core state eigenenergies are
   1-  1s   -669.3667

       N       E                     dE             d eps       ncg     rms          rms(c)
DAV:  12    -0.672232335534E+03   -0.10159E-03   -0.11044E-03 20160   0.175E-01    0.699E-02
DAV:  13    -0.672232283485E+03    0.52050E-04   -0.27660E-04 12789   0.127E-01
   1 F= -.67223228E+03 E0= -.67223228E+03  d E =-.507413E-33  mag=    12.0000
```

VASP's list of core levels for the supercell without the hole has it at -669.3667 eV. So the hole adds (-672.232) − (-495.715) + (-669.367) + 0.775 = -845.109 eV to the level's depth.

A hole in V1's 2p shell, on a 3×3×3 mesh, with a net moment of 12 μB before it. The atom's own moment goes from 0.79 to 1.86 μB. The net moment is held, since making a hole flips no spin. The hole pulls an empty level down to the valence top or below it, and the gap, which is negative if an empty level of one spin lies under a filled one of the other, goes from 3.72 to 0.01 eV. Electrons flow into that level, and the charge may spread. The settings with the hole are below, and then the last cycles without it and with it.

```
ENCUT = 450
LREAL = Auto
NBANDS = 261
ISMEAR = 0
SIGMA = 0.1
ISPIN = 2
LDAU = True
LDAUL = -1 2 2
LDAUU = 0.0 4.5 4.5
METAGGA = R2SCAN
ICORELEVEL = 2
CLNT = 2
CLN = 2
CLL = 1
CLZ = 1
NELECT = 492.0
NUPDOWN = 12

       N       E                     dE             d eps       ncg     rms          rms(c)
DAV:  27    -0.495743112560E+03   -0.14674E-03   -0.93526E-04 16245   0.149E-01    0.469E-02
DAV:  28    -0.495743155265E+03   -0.42705E-04   -0.16617E-04  9720   0.124E-01
   1 F= -.49574316E+03 E0= -.49574316E+03  d E =-.850784E-19  mag=    11.9999
the core state eigenenergies are
  49-  1s  -5408.0417  2s   -614.3237  2p   -515.4721

       N       E                     dE             d eps       ncg     rms          rms(c)
DAV:  80    -0.780156626034E+03    0.98616E-04   -0.40709E-04 13815   0.129E-01    0.161E-01
DAV:  81    -0.780156623409E+03    0.26247E-05   -0.88185E-05  9063   0.941E-02
   1 F= -.78015662E+03 E0= -.78010399E+03  d E =-.105274E+00  mag=    12.0000
```

VASP's list of core levels for the supercell without the hole has it at -515.4721 eV. So the hole adds (-780.104) − (-495.743) + (-515.472) + 0.775 = -799.057 eV to the level's depth.

| Site | Depth (eV) | Hole taken from | What it adds (eV) | Sum (eV) |
| --- | --- | --- | --- | --- |
| F1 | 667.131 | F1 | -845.670 | -178.539 |
| F2 | 667.612 | F2 | -845.109 | -177.497 |
| V1 | 514.033 | V1 | -799.057 | -285.024 |

### Shifts

The mean of F's sums in SrVF6, weighted by atoms, is -177.784 eV. So F1's line lies at -177.474 − (-177.784) = +0.31 eV from it. The column without the hole is the same difference of the depths alone, and the error bar is how much that changes in LAK.

| Element | Reference | Mean of its sums (eV) |
| --- | --- | --- |
| F | SrVF6 | -177.784 |
| V | SrVF6 | -285.646 |
| Sr | SrVF6 | -123.475 |

| Line | Phase | Site | Atoms | Reference | Shift (eV) | That shell's level, without the hole (eV) | Own hole |
| --- | --- | --- | --- | --- | --- | --- | --- |
| F 1s | S2 | F1 | 1 | SrVF6 | +0.31 ± <0.01 | +0.57 | no |
| F 1s | S2 | F2 | 1 | SrVF6 | +0.21 ± 0.01 | +0.48 | no |
| F 1s | S2 | F3 | 1 | SrVF6 | -0.86 ± <0.01 | -0.60 | no |
| F 1s | S2 | F4 | 1 | SrVF6 | +0.05 ± 0.02 | +0.31 | no |
| F 1s | S2 | F5 | 1 | SrVF6 | -0.30 ± <0.01 | -0.04 | no |
| F 1s | S2 | F6 | 1 | SrVF6 | +0.61 ± 0.01 | +0.88 | no |
| F 1s | S2 | F7 | 1 | SrVF6 | +0.17 ± 0.02 | +0.43 | no |
| F 1s | S2 | F8 | 1 | SrVF6 | -0.24 ± 0.01 | +0.02 | no |
| F 1s | S2 | F9 | 1 | SrVF6 | +0.09 ± <0.01 | +0.36 | no |
| F 1s | S2 | F10 | 1 | SrVF6 | -0.05 ± 0.01 | +0.21 | no |
| F 1s | S2 | F11 | 1 | SrVF6 | -0.34 ± 0.01 | -0.08 | no |
| F 1s | S2 | F12 | 1 | SrVF6 | +0.37 ± <0.01 | +0.13 | no |
| F 1s | S2 | F13 | 1 | SrVF6 | -0.08 ± 0.02 | +0.18 | no |
| F 1s | S2 | F14 | 1 | SrVF6 | -0.23 ± 0.02 | +0.03 | no |
| F 1s | S2 | F15 | 1 | SrVF6 | +0.07 ± <0.01 | +0.33 | no |
| F 1s | S2 | F16 | 1 | SrVF6 | -0.02 ± <0.01 | +0.25 | yes |
| F 1s | S2 | F17 | 1 | SrVF6 | +0.90 ± 0.01 | +0.66 | yes |
| F 1s | S2 | F18 | 1 | SrVF6 | +0.02 ± <0.01 | +0.28 | no |
| F 1s | S2 | F19 | 1 | SrVF6 | -0.59 ± 0.01 | -0.32 | no |
| F 1s | S2 | F20 | 1 | SrVF6 | -0.89 ± <0.01 | -0.62 | no |
| F 1s | S2 | F21 | 1 | SrVF6 | -0.41 ± 0.01 | -0.14 | no |
| F 1s | S2 | F22 | 1 | SrVF6 | +0.01 ± 0.01 | +0.28 | no |
| F 1s | S2 | F23 | 1 | SrVF6 | +0.54 ± 0.02 | +0.30 | no |
| F 1s | S2 | F24 | 1 | SrVF6 | -0.40 ± <0.01 | -0.14 | no |
| F 1s | S2 | F25 | 1 | SrVF6 | -0.32 ± 0.01 | -0.06 | no |
| F 1s | S2 | F26 | 1 | SrVF6 | +0.63 ± <0.01 | +0.39 | no |
| F 1s | SrVF6 | F1 | 2 | SrVF6 | -0.07 ± 0.01 | -0.18 | yes |
| F 1s | SrVF6 | F2 | 2 | SrVF6 | +0.16 ± 0.02 | +0.37 | yes |
| F 1s | SrVF6 | F3 | 2 | SrVF6 | -0.10 ± 0.01 | -0.19 | yes |
| F 1s | VF4 | F1 | 4 | SrVF6 | -0.76 ± 0.03 | -0.32 | yes |
| F 1s | VF4 | F2 | 4 | SrVF6 | +0.29 ± 0.03 | +0.16 | yes |
| V 2p | S2 | V1 | 1 | SrVF6 | -0.25 ± 0.10 | +0.11 | no |
| V 2p | S2 | V2 | 1 | SrVF6 | -0.41 ± 0.09 | -0.04 | no |
| V 2p | S2 | V3 | 1 | SrVF6 | -0.20 ± 0.09 | +0.16 | no |
| V 2p | S2 | V4 | 1 | SrVF6 | +0.14 ± 0.09 | +0.51 | yes |
| V 2p | S2 | V5 | 1 | SrVF6 | -0.27 ± 0.09 | +0.10 | no |
| V 2p | VF4 | V1 | 2 | SrVF6 | +0.62 ± 0.14 | -0.27 | yes |
| Sr 3d | S2 | Sr1 | 1 | SrVF6 | -0.38 ± 0.01 | -0.43 | no |
| Sr 3d | S2 | Sr2 | 1 | SrVF6 | +0.07 ± 0.01 | +0.03 | yes |
| Sr 3d | S2 | Sr3 | 1 | SrVF6 | -0.20 ± 0.01 | -0.24 | yes |

Where a hole closes the gap in one of two crystals that are compared, that crystal's correction for images is added to the ± of that line's shifts and spacings, and where it does in both, the difference between their corrections is.

The spacing of two elements' lines needs no valence top, and no correction for images while both holes stay compact, so its change from a competing phase is the surer mark. Its error bar is how much the same change, taken from the depths alone, differs in LAK.

| Lines | Phase | Competing phase | Difference of the mean sums (eV) | The same in the competing phase (eV) | Change (eV) |
| --- | --- | --- | --- | --- | --- |
| V 2p − F 1s | S2 | SrVF6 | -108.031 | -107.861 | -0.17 ± 0.09 |
| V 2p − F 1s | S2 | VF4 | -108.031 | -107.007 | -1.02 ± 0.02 |
| Sr 3d − F 1s | S2 | SrVF6 | 54.170 | 54.309 | -0.14 ± <0.01 |
| Sr 3d − V 2p | S2 | SrVF6 | 162.201 | 162.170 | +0.03 ± 0.10 |

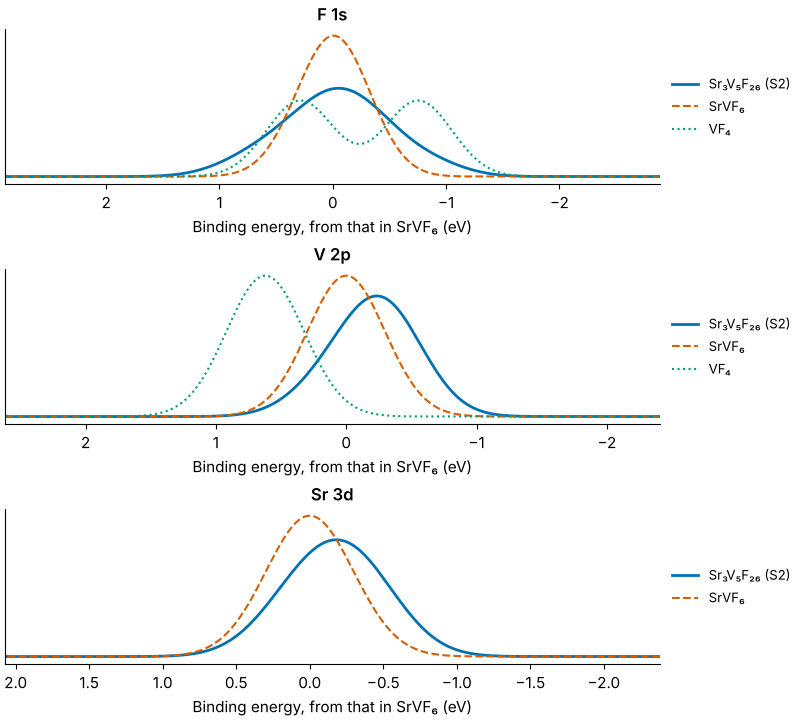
The core-level photoemission lines of Sr3V5F26 (S2) and of its competing phases, with a core hole, in r²SCAN+U. Each crystal's energies are counted from its own valence top, or Fermi level if it has no gap, so unless both are metals, an offset between two crystals' lines includes the difference between those zeros. Each panel's zero is the mean line of the phase that its axis names. Lines are drawn 0.7 eV wide, without spin–orbit partners or satellites.

### Wall times

Each is the whole time from the start to the converged result. Like runs can differ several times over from one machine to another.

```
VASP, r²SCAN+U, core levels, Sr3V5F26 (S2), 34 atoms, 500 eV, 5×3×3 k-points: 19.9 min on 60 virtual CPU cores (AMD EPYC)
VASP, LAK+U, core levels, Sr3V5F26 (S2), 34 atoms, 500 eV, 5×3×3 k-points: 19.8 min on 60 virtual CPU cores (AMD EPYC)
VASP, r²SCAN+U, permittivity, Sr3V5F26 (S2), 34 atoms, 450 eV, 7×4×4 k-points: 55.6 min on 30 virtual CPU cores (Intel(R) Xeon(R) Processor)
VASP, r²SCAN+U, ground state, a hole in F16's 1s and its K edge, Sr3V5F26 (S2), 68 atoms, 450 eV, 3×3×2 k-points, then 840 bands on 3×3×3: 71.3 min on 60 virtual CPU cores (AMD EPYC)
VASP, r²SCAN+U, ground state, a hole in F17's 1s and its K edge, Sr3V5F26 (S2), 68 atoms, 450 eV, 3×3×2 k-points, then 840 bands on 3×3×3: 62.5 min on 60 virtual CPU cores (Intel(R) Xeon(R) Processor)
VASP, r²SCAN+U, ground state and a hole in V4's 2p, Sr3V5F26 (S2), 68 atoms, 450 eV, 3×3×2 k-points: 42.1 min on 60 virtual CPU cores (Intel(R) Xeon(R) Processor)
VASP, r²SCAN+U, ground state and a hole in Sr2's 3d, Sr3V5F26 (S2), 68 atoms, 450 eV, 3×3×2 k-points: 22.7 min on 60 virtual CPU cores (Intel(R) Xeon(R) Processor)
VASP, r²SCAN+U, ground state and a hole in Sr3's 3d, Sr3V5F26 (S2), 68 atoms, 450 eV, 3×3×2 k-points: 17.1 min on 60 virtual CPU cores (AMD EPYC)
VASP, r²SCAN+U, core levels, SrVF6, 8 atoms, 500 eV, 5×5×5 k-points: 2.8 min on 16 virtual CPU cores (AMD EPYC)
VASP, LAK+U, core levels, SrVF6, 8 atoms, 500 eV, 5×5×5 k-points: 4.9 min on 16 virtual CPU cores (Intel(R) Xeon(R) Processor)
VASP, r²SCAN+U, permittivity, SrVF6, 8 atoms, 450 eV, 8×8×7 k-points: 10.0 min on 16 virtual CPU cores (Intel(R) Xeon(R) Processor @ 2.80GHz)
VASP, r²SCAN+U, ground state, a hole in F1's 1s and its K edge, SrVF6, 48 atoms, 450 eV, 3×3×3 k-points, then 540 bands on 3×4×3: 20.0 min on 60 virtual CPU cores (Intel(R) Xeon(R) Processor)
VASP, r²SCAN+U, ground state, a hole in F2's 1s and its K edge, SrVF6, 48 atoms, 450 eV, 3×3×3 k-points, then 540 bands on 3×4×3: 21.9 min on 60 virtual CPU cores (AMD EPYC)
VASP, r²SCAN+U, ground state, a hole in F3's 1s and its K edge, SrVF6, 48 atoms, 450 eV, 3×3×3 k-points, then 540 bands on 3×4×3: 27.2 min on 60 virtual CPU cores (Intel(R) Xeon(R) Processor)
VASP, r²SCAN+U, ground state and a hole in V1's 2p, SrVF6, 48 atoms, 450 eV, 3×3×3 k-points: 149.3 min on 16 virtual CPU cores (AMD EPYC)
VASP, r²SCAN+U, ground state and a hole in Sr1's 3d, SrVF6, 48 atoms, 450 eV, 3×3×3 k-points: 34.1 min on 16 virtual CPU cores (Intel(R) Xeon(R) Processor)
VASP, r²SCAN+U, core levels, VF4, 10 atoms, 500 eV, 5×5×5 k-points: 2.0 min on 16 virtual CPU cores (AMD EPYC)
VASP, LAK+U, core levels, VF4, 10 atoms, 500 eV, 5×5×5 k-points: 1.8 min on 16 virtual CPU cores (Intel(R) Xeon(R) Processor)
VASP, r²SCAN+U, permittivity, VF4, 10 atoms, 450 eV, 7×7×7 k-points: 4.8 min on 16 virtual CPU cores (AMD EPYC)
VASP, r²SCAN+U, ground state, a hole in F1's 1s and its K edge, VF4, 60 atoms, 450 eV, 3×3×3 k-points, then 660 bands on 3×3×3: 21.9 min on 60 virtual CPU cores (Intel(R) Xeon(R) Processor)
VASP, r²SCAN+U, ground state, a hole in F2's 1s and its K edge, VF4, 60 atoms, 450 eV, 3×3×3 k-points, then 660 bands on 3×3×3: 65.8 min on 60 virtual CPU cores (AMD EPYC)
VASP, r²SCAN+U, ground state and a hole in V1's 2p, VF4, 60 atoms, 450 eV, 3×3×3 k-points: 49.6 min on 60 virtual CPU cores (AMD EPYC)
```

## Valence photoemission of Sr3V5F26, polymorph S2

An X-ray ejects a valence electron from close to a nucleus, where its orbital is much as in the free atom. So the spectrum is the density of filled states, with each element's s, p, d and f parts weighted by that atomic shell's cross-section: I(E) = Σ (σ/s) × D(E), with s the share that is explained below. The weights fall at different rates as the photons harden, so two photon energies tell the orbitals apart.

The states are from r²SCAN+U, at a cutoff of 500 eV, on the structure that r²SCAN+rVV10 relaxed, and are repeated in LAK, a meta-GGA of another design, for an error bar. Their energies are Kohn–Sham levels, which put localised bands at too small a binding energy. Spin–orbit splitting, satellites, lifetimes and the angle of emission are left out. Spectra are broadened to 0.6 eV at half height.

A cross-section is for a whole electron, while D(E) counts only the part of each state that lies inside the atoms' spheres. So each cross-section is divided by the share of the free atom's orbital that lies inside the same sphere. That is rough where the share is small, as for a cation's empty outer shells.

Nothing bound by more than 34 eV is shown.

Polymorph S2 has the space group P1 and 34 atoms in its cell.

Spins in S2 are collinear and opposed, the lowest order found in this cell; in SrVF6 are parallel (ferromagnetic), as relaxed, which need not be the lowest order; in VF4 are parallel (ferromagnetic), as relaxed, which need not be the lowest order. The atoms of S2 stay where they were relaxed with parallel spins, and ± leaves out relaxing them again. U − J is 4.5 eV on V (set by HSE06's gap), in r²SCAN and LAK alike. The orbitals' filling isn't controlled, so a shell that can be filled in several ways need not be in the lowest, or in the same one in every run.

For reference, SrVF6 and VF4 are relaxed in the same way and put through the same calculation. They made up the lowest mixture of competing phases at 0 K in the learned potential of the structure search. DFT may favour another mixture, so a sample that split could hold other phases, with other spectra.

The cross-sections are calculated for free atoms in their ground configurations, in the Hartree–Fock–Slater model, without relativity. For each electron of a shell l they are σ = (4π²αω/3)[l R(l − 1)² + (l + 1) R(l + 1)²]/(2l + 1), with R the radial dipole integral to the continuum. Each orbital is given the cross-section of the element's outermost shell of that kind. Where the filled s or p shell beneath is in the valence too, states within 6 eV of that deep band's peak are given the deep shell's cross-section instead. A d or f part with no such shell in the valence is mostly the neighbours' tails, and gets no weight.

| Shell | Level in the free atom (eV) | Barns per electron at 1.5 keV | Barns per electron at 6 keV | Radius set for the sphere (Å) | Share inside it |
| --- | --- | --- | --- | --- | --- |
| F 2s | -35.9 | 1400 | 29.8 | 0.85 | 0.908 |
| F 2p | -17.0 | 126 | 0.679 | 0.85 | 0.846 |
| V 4s | -6.6 | 262 | 11.9 | 1.45 | 0.361 |
| V 4p | -3.5 | 66.4 | 1 | 1.45 | 0.122 |
| V 3d | -9.8 | 137 | 0.454 | 1.45 | 0.957 |
| Sr 5s | -5.0 | 171 | 10.7 | 1.45 | 0.14 |
| Sr 4s | -45.0 | 1970 | 124 | 1.45 | 0.99 |
| Sr 5p | -2.9 | 72.1 | 2.2 | 1.45 | 0.0359 |
| Sr 4p | -27.7 | 1700 | 52.2 | 1.45 | 0.968 |
| Sr 4d | -4.0 | 280 | 2.1 | 1.45 | 0.616 |

### Sr3V5F26, polymorph S2

In r²SCAN+U, on a 6×4×3 mesh, the highest filled level is at -0.2795 eV. The settings and the last cycles are below, and then, as a sample of VASP's projections, those of the highest filled band of spin up at the first k-point. The atoms are 26 F, 5 V, 3 Sr, in that order.

```
ENCUT = 500
ISMEAR = 0
SIGMA = 0.03
ISPIN = 2
LDAU = True
LDAUL = -1 2 -1
LDAUU = 0.0 4.5 0.0
METAGGA = R2SCAN
LORBIT = 1
RWIGS = 0.85 1.45 1.45

       N       E                     dE             d eps       ncg     rms          rms(c)
DAV:  25    -0.324958709299E+03   -0.35724E-03   -0.14794E-03 33561   0.189E-01    0.770E-02
DAV:  26    -0.324958729568E+03   -0.20269E-04   -0.98002E-05 21816   0.912E-02
   1 F= -.32495873E+03 E0= -.32495873E+03  d E =-.425448E-13  mag=     3.0000

band   140 # energy   -0.31018129 # occ.  1.00000000
ion      s     py     pz     px    dxy    dyz    dz2    dxz  x2-y2  fy3x2   fxyz   fyz2    fz3   fxz2   fzx2    fx3    tot
    1  0.000  0.000  0.000  0.000  0.000  0.000  0.000  0.000  0.000  0.000  0.000  0.000  0.000  0.000  0.000  0.000  0.001
    2  0.000  0.000  0.000  0.000  0.000  0.000  0.000  0.000  0.000  0.000  0.000  0.000  0.000  0.000  0.000  0.000  0.001
    3  0.000  0.083  0.067  0.005  0.000  0.000  0.000  0.000  0.000  0.000  0.000  0.000  0.000  0.000  0.000  0.000  0.156
    4  0.000  0.000  0.000  0.000  0.000  0.000  0.000  0.000  0.000  0.000  0.000  0.000  0.000  0.000  0.000  0.000  0.001
    5  0.000  0.000  0.000  0.000  0.000  0.000  0.000  0.000  0.000  0.000  0.000  0.000  0.000  0.000  0.000  0.000  0.000
    6  0.000  0.000  0.000  0.000  0.000  0.000  0.000  0.000  0.000  0.000  0.000  0.000  0.000  0.000  0.000  0.000  0.001
    7  0.000  0.000  0.000  0.000  0.000  0.000  0.000  0.000  0.000  0.000  0.000  0.000  0.000  0.000  0.000  0.000  0.000
    8  0.000  0.001  0.002  0.000  0.000  0.000  0.000  0.000  0.000  0.000  0.000  0.000  0.000  0.000  0.000  0.000  0.003
    9  0.000  0.000  0.000  0.000  0.000  0.000  0.000  0.000  0.000  0.000  0.000  0.000  0.000  0.000  0.000  0.000  0.000
   10  0.000  0.000  0.000  0.000  0.000  0.000  0.000  0.000  0.000  0.000  0.000  0.000  0.000  0.000  0.000  0.000  0.000
   11  0.000  0.003  0.002  0.002  0.000  0.000  0.000  0.000  0.000  0.000  0.000  0.000  0.000  0.000  0.000  0.000  0.007
   12  0.000  0.000  0.000  0.000  0.000  0.000  0.000  0.000  0.000  0.000  0.000  0.000  0.000  0.000  0.000  0.000  0.000
   13  0.000  0.003  0.000  0.000  0.000  0.000  0.000  0.000  0.000  0.000  0.000  0.000  0.000  0.000  0.000  0.000  0.004
   14  0.000  0.000  0.000  0.000  0.000  0.000  0.000  0.000  0.000  0.000  0.000  0.000  0.000  0.000  0.000  0.000  0.000
   15  0.000  0.000  0.000  0.000  0.000  0.000  0.000  0.000  0.000  0.000  0.000  0.000  0.000  0.000  0.000  0.000  0.000
   16  0.000  0.002  0.001  0.001  0.000  0.000  0.000  0.000  0.000  0.000  0.000  0.000  0.000  0.000  0.000  0.000  0.005
   17  0.000  0.000  0.000  0.000  0.000  0.000  0.000  0.000  0.000  0.000  0.000  0.000  0.000  0.000  0.000  0.000  0.000
   18  0.000  0.000  0.000  0.000  0.000  0.000  0.000  0.000  0.000  0.000  0.000  0.000  0.000  0.000  0.000  0.000  0.000
   19  0.000  0.004  0.001  0.001  0.000  0.000  0.000  0.000  0.000  0.000  0.000  0.000  0.000  0.000  0.000  0.000  0.006
   20  0.000  0.071  0.100  0.000  0.000  0.000  0.000  0.000  0.000  0.000  0.000  0.000  0.000  0.000  0.000  0.000  0.172
   21  0.000  0.000  0.001  0.000  0.000  0.000  0.000  0.000  0.000  0.000  0.000  0.000  0.000  0.000  0.000  0.000  0.001
   22  0.000  0.001  0.002  0.000  0.000  0.000  0.000  0.000  0.000  0.000  0.000  0.000  0.000  0.000  0.000  0.000  0.003
   23  0.000  0.008  0.010  0.003  0.000  0.000  0.000  0.000  0.000  0.000  0.000  0.000  0.000  0.000  0.000  0.000  0.021
   24  0.000  0.000  0.000  0.000  0.000  0.000  0.000  0.000  0.000  0.000  0.000  0.000  0.000  0.000  0.000  0.000  0.000
   25  0.000  0.000  0.001  0.000  0.000  0.000  0.000  0.000  0.000  0.000  0.000  0.000  0.000  0.000  0.000  0.000  0.001
   26  0.000  0.004  0.010  0.001  0.000  0.000  0.000  0.000  0.000  0.000  0.000  0.000  0.000  0.000  0.000  0.000  0.017
   27  0.000  0.000  0.000  0.000  0.000  0.000  0.000  0.000  0.000  0.000  0.000  0.000  0.000  0.000  0.000  0.000  0.000
   28  0.000  0.000  0.000  0.000  0.000  0.000  0.001  0.000  0.000  0.000  0.000  0.000  0.000  0.000  0.000  0.000  0.003
   29  0.000  0.000  0.000  0.000  0.000  0.000  0.000  0.000  0.000  0.000  0.000  0.000  0.000  0.000  0.000  0.000  0.001
   30  0.000  0.000  0.000  0.000  0.001  0.000  0.000  0.000  0.000  0.000  0.000  0.000  0.000  0.000  0.000  0.000  0.001
   31  0.000  0.000  0.000  0.000  0.049  0.002  0.338  0.014  0.080  0.000  0.000  0.000  0.000  0.000  0.000  0.000  0.484
   32  0.000  0.000  0.000  0.000  0.000  0.000  0.000  0.000  0.000  0.000  0.000  0.000  0.000  0.000  0.000  0.000  0.001
   33  0.000  0.000  0.000  0.000  0.000  0.000  0.000  0.000  0.000  0.000  0.000  0.000  0.000  0.000  0.000  0.000  0.000
   34  0.000  0.000  0.000  0.000  0.000  0.000  0.000  0.000  0.000  0.000  0.000  0.000  0.000  0.000  0.000  0.000  0.001
tot    0.001  0.184  0.200  0.016  0.051  0.003  0.340  0.015  0.080  0.000  0.000  0.000  0.000  0.000  0.000  0.000  0.891
```

In LAK+U, on a 6×4×3 mesh, the highest filled level is at -0.3518 eV. The settings and the last cycles are below, and then, as a sample of VASP's projections, those of the highest filled band of spin up at the first k-point. The atoms are 26 F, 5 V, 3 Sr, in that order.

```
ENCUT = 500
ISMEAR = 0
SIGMA = 0.03
ISPIN = 2
LDAU = True
LDAUL = -1 2 -1
LDAUU = 0.0 4.5 0.0
METAGGA = LAK
LORBIT = 1
RWIGS = 0.85 1.45 1.45

       N       E                     dE             d eps       ncg     rms          rms(c)
DAV:  45    -0.113164368324E+03   -0.38796E-04   -0.20707E-05 16830   0.414E-02    0.434E-02
DAV:  46    -0.113164379685E+03   -0.11361E-04   -0.63981E-05 16425   0.501E-02
   1 F= -.11316438E+03 E0= -.11316438E+03  d E =-.115494E-33  mag=     3.0000

band   140 # energy   -0.38164417 # occ.  1.00000000
ion      s     py     pz     px    dxy    dyz    dz2    dxz  x2-y2  fy3x2   fxyz   fyz2    fz3   fxz2   fzx2    fx3    tot
    1  0.000  0.000  0.001  0.000  0.000  0.000  0.000  0.000  0.000  0.000  0.000  0.000  0.000  0.000  0.000  0.000  0.001
    2  0.000  0.000  0.001  0.000  0.000  0.000  0.000  0.000  0.000  0.000  0.000  0.000  0.000  0.000  0.000  0.000  0.001
    3  0.000  0.090  0.072  0.005  0.000  0.000  0.000  0.000  0.000  0.000  0.000  0.000  0.000  0.000  0.000  0.000  0.168
    4  0.000  0.000  0.000  0.000  0.000  0.000  0.000  0.000  0.000  0.000  0.000  0.000  0.000  0.000  0.000  0.000  0.001
    5  0.000  0.000  0.000  0.000  0.000  0.000  0.000  0.000  0.000  0.000  0.000  0.000  0.000  0.000  0.000  0.000  0.000
    6  0.000  0.000  0.000  0.000  0.000  0.000  0.000  0.000  0.000  0.000  0.000  0.000  0.000  0.000  0.000  0.000  0.001
    7  0.000  0.000  0.000  0.000  0.000  0.000  0.000  0.000  0.000  0.000  0.000  0.000  0.000  0.000  0.000  0.000  0.000
    8  0.000  0.001  0.003  0.000  0.000  0.000  0.000  0.000  0.000  0.000  0.000  0.000  0.000  0.000  0.000  0.000  0.004
    9  0.000  0.000  0.000  0.000  0.000  0.000  0.000  0.000  0.000  0.000  0.000  0.000  0.000  0.000  0.000  0.000  0.000
   10  0.000  0.000  0.000  0.000  0.000  0.000  0.000  0.000  0.000  0.000  0.000  0.000  0.000  0.000  0.000  0.000  0.000
   11  0.000  0.003  0.002  0.003  0.000  0.000  0.000  0.000  0.000  0.000  0.000  0.000  0.000  0.000  0.000  0.000  0.008
   12  0.000  0.000  0.000  0.000  0.000  0.000  0.000  0.000  0.000  0.000  0.000  0.000  0.000  0.000  0.000  0.000  0.000
   13  0.000  0.003  0.000  0.000  0.000  0.000  0.000  0.000  0.000  0.000  0.000  0.000  0.000  0.000  0.000  0.000  0.004
   14  0.000  0.000  0.000  0.000  0.000  0.000  0.000  0.000  0.000  0.000  0.000  0.000  0.000  0.000  0.000  0.000  0.000
   15  0.000  0.000  0.000  0.000  0.000  0.000  0.000  0.000  0.000  0.000  0.000  0.000  0.000  0.000  0.000  0.000  0.000
   16  0.000  0.001  0.000  0.001  0.000  0.000  0.000  0.000  0.000  0.000  0.000  0.000  0.000  0.000  0.000  0.000  0.002
   17  0.000  0.000  0.000  0.000  0.000  0.000  0.000  0.000  0.000  0.000  0.000  0.000  0.000  0.000  0.000  0.000  0.000
   18  0.000  0.000  0.000  0.000  0.000  0.000  0.000  0.000  0.000  0.000  0.000  0.000  0.000  0.000  0.000  0.000  0.000
   19  0.000  0.003  0.001  0.001  0.000  0.000  0.000  0.000  0.000  0.000  0.000  0.000  0.000  0.000  0.000  0.000  0.006
   20  0.000  0.076  0.108  0.001  0.000  0.000  0.000  0.000  0.000  0.000  0.000  0.000  0.000  0.000  0.000  0.000  0.185
   21  0.000  0.000  0.001  0.000  0.000  0.000  0.000  0.000  0.000  0.000  0.000  0.000  0.000  0.000  0.000  0.000  0.002
   22  0.000  0.000  0.001  0.000  0.000  0.000  0.000  0.000  0.000  0.000  0.000  0.000  0.000  0.000  0.000  0.000  0.001
   23  0.000  0.007  0.009  0.003  0.000  0.000  0.000  0.000  0.000  0.000  0.000  0.000  0.000  0.000  0.000  0.000  0.019
   24  0.000  0.000  0.000  0.000  0.000  0.000  0.000  0.000  0.000  0.000  0.000  0.000  0.000  0.000  0.000  0.000  0.001
   25  0.000  0.000  0.001  0.000  0.000  0.000  0.000  0.000  0.000  0.000  0.000  0.000  0.000  0.000  0.000  0.000  0.001
   26  0.000  0.003  0.009  0.002  0.000  0.000  0.000  0.000  0.000  0.000  0.000  0.000  0.000  0.000  0.000  0.000  0.015
   27  0.000  0.000  0.000  0.000  0.000  0.000  0.000  0.000  0.000  0.000  0.000  0.000  0.000  0.000  0.000  0.000  0.000
   28  0.000  0.000  0.000  0.000  0.001  0.000  0.001  0.000  0.000  0.000  0.000  0.000  0.000  0.000  0.000  0.000  0.003
   29  0.000  0.000  0.000  0.000  0.000  0.000  0.000  0.000  0.000  0.000  0.000  0.000  0.000  0.000  0.000  0.000  0.001
   30  0.000  0.000  0.000  0.000  0.001  0.000  0.000  0.000  0.000  0.000  0.000  0.000  0.000  0.000  0.000  0.000  0.001
   31  0.000  0.000  0.000  0.000  0.059  0.002  0.310  0.021  0.066  0.000  0.000  0.000  0.000  0.000  0.000  0.000  0.458
   32  0.000  0.000  0.000  0.000  0.000  0.000  0.000  0.000  0.000  0.000  0.000  0.000  0.000  0.000  0.000  0.000  0.001
   33  0.000  0.000  0.000  0.000  0.000  0.000  0.000  0.000  0.000  0.000  0.000  0.000  0.000  0.000  0.000  0.000  0.000
   34  0.000  0.000  0.000  0.000  0.000  0.000  0.000  0.000  0.000  0.000  0.000  0.000  0.000  0.000  0.000  0.000  0.001
tot    0.001  0.190  0.211  0.018  0.061  0.003  0.311  0.021  0.066  0.000  0.000  0.000  0.000  0.000  0.000  0.000  0.885
```

The filled states of r²SCAN+U, per eV and atom, summed from VASP's projections with a Gaussian of standard deviation 0.15 eV, and the two spectra in barns per eV and atom, are below. Rows with next to no filled states are left out.

| Binding energy (eV) | F s | F p | V s | V p | V d | V f | Sr s | Sr p | Sr d | At 1.5 keV | At 6 keV |
| --- | --- | --- | --- | --- | --- | --- | --- | --- | --- | --- | --- |
| -0.4 | 0.000 | 0.001 | 0.000 | 0.000 | 0.001 | 0.000 | 0.000 | 0.000 | 0.000 | 2.86 | 0.0134 |
| -0.2 | 0.000 | 0.014 | 0.000 | 0.000 | 0.019 | 0.000 | 0.000 | 0.000 | 0.000 | 9.77 | 0.0461 |
| 0.0 | 0.000 | 0.065 | 0.000 | 0.000 | 0.093 | 0.000 | 0.000 | 0.000 | 0.000 | 19.8 | 0.094 |
| 0.2 | 0.000 | 0.090 | 0.000 | 0.000 | 0.141 | 0.001 | 0.000 | 0.000 | 0.000 | 24.7 | 0.118 |
| 0.4 | 0.000 | 0.048 | 0.000 | 0.000 | 0.077 | 0.000 | 0.000 | 0.000 | 0.000 | 20.6 | 0.101 |
| 0.6 | 0.000 | 0.032 | 0.000 | 0.000 | 0.047 | 0.000 | 0.000 | 0.000 | 0.000 | 15.1 | 0.0797 |
| 0.8 | 0.000 | 0.027 | 0.000 | 0.000 | 0.016 | 0.000 | 0.000 | 0.000 | 0.000 | 19.3 | 0.113 |
| 1.0 | 0.000 | 0.165 | 0.000 | 0.000 | 0.003 | 0.002 | 0.000 | 0.000 | 0.000 | 44.6 | 0.27 |
| 1.2 | 0.000 | 0.577 | 0.000 | 0.001 | 0.006 | 0.008 | 0.000 | 0.001 | 0.001 | 92.1 | 0.562 |
| 1.4 | 0.000 | 1.033 | 0.000 | 0.003 | 0.012 | 0.016 | 0.000 | 0.001 | 0.001 | 142 | 0.874 |
| 1.6 | 0.001 | 1.154 | 0.001 | 0.005 | 0.017 | 0.024 | 0.000 | 0.002 | 0.002 | 171 | 1.08 |
| 1.8 | 0.001 | 1.142 | 0.001 | 0.007 | 0.019 | 0.031 | 0.000 | 0.002 | 0.002 | 181 | 1.19 |
| 2.0 | 0.001 | 1.133 | 0.001 | 0.009 | 0.019 | 0.038 | 0.000 | 0.003 | 0.003 | 180 | 1.23 |
| 2.2 | 0.001 | 1.060 | 0.001 | 0.011 | 0.019 | 0.039 | 0.001 | 0.003 | 0.003 | 170 | 1.22 |
| 2.4 | 0.001 | 0.866 | 0.001 | 0.011 | 0.019 | 0.033 | 0.000 | 0.003 | 0.003 | 154 | 1.17 |
| 2.6 | 0.002 | 0.743 | 0.002 | 0.017 | 0.025 | 0.027 | 0.000 | 0.003 | 0.003 | 143 | 1.17 |
| 2.8 | 0.002 | 0.670 | 0.002 | 0.029 | 0.032 | 0.021 | 0.000 | 0.003 | 0.003 | 145 | 1.3 |
| 3.0 | 0.003 | 0.714 | 0.003 | 0.048 | 0.045 | 0.019 | 0.000 | 0.004 | 0.003 | 162 | 1.57 |
| 3.2 | 0.004 | 0.839 | 0.006 | 0.069 | 0.063 | 0.018 | 0.001 | 0.005 | 0.004 | 185 | 1.92 |
| 3.4 | 0.005 | 0.859 | 0.011 | 0.070 | 0.080 | 0.014 | 0.001 | 0.006 | 0.004 | 199 | 2.18 |
| 3.6 | 0.005 | 0.822 | 0.018 | 0.055 | 0.108 | 0.009 | 0.001 | 0.007 | 0.005 | 197 | 2.27 |
| 3.8 | 0.005 | 0.754 | 0.019 | 0.040 | 0.126 | 0.006 | 0.001 | 0.006 | 0.005 | 181 | 2.13 |
| 4.0 | 0.004 | 0.625 | 0.015 | 0.026 | 0.120 | 0.004 | 0.001 | 0.004 | 0.004 | 159 | 1.84 |
| 4.2 | 0.003 | 0.547 | 0.013 | 0.017 | 0.123 | 0.003 | 0.001 | 0.003 | 0.003 | 144 | 1.68 |
| 4.4 | 0.004 | 0.559 | 0.021 | 0.015 | 0.150 | 0.003 | 0.001 | 0.003 | 0.002 | 145 | 1.78 |
| 4.6 | 0.005 | 0.584 | 0.031 | 0.011 | 0.192 | 0.002 | 0.001 | 0.004 | 0.003 | 147 | 1.94 |
| 4.8 | 0.005 | 0.497 | 0.031 | 0.007 | 0.181 | 0.001 | 0.001 | 0.003 | 0.002 | 134 | 1.87 |
| 5.0 | 0.003 | 0.365 | 0.026 | 0.006 | 0.135 | 0.001 | 0.001 | 0.002 | 0.001 | 109 | 1.58 |
| 5.2 | 0.002 | 0.287 | 0.022 | 0.006 | 0.105 | 0.001 | 0.001 | 0.002 | 0.001 | 77.6 | 1.15 |
| 5.4 | 0.001 | 0.128 | 0.009 | 0.003 | 0.053 | 0.000 | 0.000 | 0.001 | 0.000 | 44.6 | 0.655 |
| 5.6 | 0.000 | 0.032 | 0.002 | 0.001 | 0.015 | 0.000 | 0.000 | 0.000 | 0.000 | 18.6 | 0.267 |
| 5.8 | 0.000 | 0.003 | 0.000 | 0.000 | 0.001 | 0.000 | 0.000 | 0.000 | 0.000 | 5.33 | 0.0734 |
| 13.2 | 0.000 | 0.000 | 0.000 | 0.000 | 0.000 | 0.000 | 0.000 | 0.023 | 0.000 | 197 | 6.01 |
| 13.4 | 0.002 | 0.003 | 0.000 | 0.000 | 0.000 | 0.000 | 0.000 | 0.239 | 0.000 | 545 | 16.7 |
| 13.6 | 0.006 | 0.008 | 0.000 | 0.001 | 0.001 | 0.000 | 0.000 | 0.678 | 0.000 | 934 | 28.5 |
| 13.8 | 0.006 | 0.007 | 0.000 | 0.001 | 0.001 | 0.000 | 0.000 | 0.714 | 0.000 | 1050 | 32.1 |
| 14.0 | 0.004 | 0.005 | 0.000 | 0.000 | 0.001 | 0.000 | 0.000 | 0.520 | 0.000 | 818 | 25 |
| 14.2 | 0.001 | 0.002 | 0.000 | 0.000 | 0.000 | 0.000 | 0.000 | 0.188 | 0.000 | 440 | 13.5 |
| 14.4 | 0.000 | 0.000 | 0.000 | 0.000 | 0.000 | 0.000 | 0.000 | 0.016 | 0.000 | 153 | 4.68 |
| 21.2 | 0.011 | 0.000 | 0.000 | 0.001 | 0.000 | 0.000 | 0.000 | 0.000 | 0.000 | 58 | 1.23 |
| 21.4 | 0.086 | 0.000 | 0.000 | 0.004 | 0.000 | 0.002 | 0.000 | 0.000 | 0.000 | 156 | 3.3 |
| 21.6 | 0.173 | 0.000 | 0.001 | 0.006 | 0.003 | 0.003 | 0.000 | 0.001 | 0.000 | 320 | 6.8 |
| 21.8 | 0.292 | 0.001 | 0.002 | 0.007 | 0.011 | 0.004 | 0.000 | 0.001 | 0.000 | 608 | 12.9 |
| 22.0 | 0.652 | 0.001 | 0.003 | 0.025 | 0.018 | 0.012 | 0.000 | 0.002 | 0.000 | 1040 | 22 |
| 22.2 | 1.049 | 0.002 | 0.004 | 0.044 | 0.025 | 0.022 | 0.001 | 0.003 | 0.000 | 1440 | 30.5 |
| 22.4 | 1.114 | 0.002 | 0.004 | 0.046 | 0.032 | 0.022 | 0.001 | 0.003 | 0.000 | 1590 | 33.6 |
| 22.6 | 0.960 | 0.002 | 0.006 | 0.029 | 0.041 | 0.014 | 0.000 | 0.002 | 0.000 | 1460 | 31 |
| 22.8 | 0.754 | 0.002 | 0.015 | 0.015 | 0.034 | 0.008 | 0.000 | 0.002 | 0.000 | 1190 | 25.5 |
| 23.0 | 0.571 | 0.002 | 0.021 | 0.009 | 0.020 | 0.005 | 0.000 | 0.001 | 0.000 | 886 | 19.1 |
| 23.2 | 0.333 | 0.001 | 0.016 | 0.003 | 0.011 | 0.002 | 0.000 | 0.001 | 0.000 | 583 | 12.6 |
| 23.4 | 0.189 | 0.001 | 0.011 | 0.001 | 0.005 | 0.001 | 0.000 | 0.000 | 0.000 | 333 | 7.25 |
| 23.6 | 0.069 | 0.000 | 0.005 | 0.000 | 0.001 | 0.000 | 0.000 | 0.000 | 0.000 | 155 | 3.39 |
| 23.8 | 0.006 | 0.000 | 0.000 | 0.000 | 0.000 | 0.000 | 0.000 | 0.000 | 0.000 | 51.7 | 1.13 |
| 31.8 | 0.000 | 0.000 | 0.000 | 0.000 | 0.000 | 0.000 | 0.002 | 0.000 | 0.000 | 50.8 | 3.19 |
| 32.0 | 0.000 | 0.000 | 0.000 | 0.000 | 0.000 | 0.000 | 0.046 | 0.000 | 0.000 | 168 | 10.5 |
| 32.2 | 0.000 | 0.000 | 0.000 | 0.000 | 0.000 | 0.000 | 0.205 | 0.000 | 0.000 | 331 | 20.8 |
| 32.4 | 0.000 | 0.000 | 0.000 | 0.000 | 0.000 | 0.000 | 0.260 | 0.000 | 0.000 | 414 | 26 |
| 32.6 | 0.000 | 0.000 | 0.000 | 0.000 | 0.000 | 0.000 | 0.201 | 0.000 | 0.000 | 355 | 22.3 |
| 32.8 | 0.000 | 0.000 | 0.000 | 0.000 | 0.000 | 0.000 | 0.100 | 0.000 | 0.000 | 213 | 13.4 |
| 33.0 | 0.000 | 0.000 | 0.000 | 0.000 | 0.000 | 0.000 | 0.012 | 0.000 | 0.000 | 84.1 | 5.28 |

The peaks at 1.5 keV are below. A peak's place in LAK is the energy that has the same share of the electrons above it.

| Phase | Binding energy (eV) | In LAK (eV) | Height (b/eV per atom) | Made of |
| --- | --- | --- | --- | --- |
| S2 | 1.9 ± 0.1 | 1.8 | 182 | F p 92% |
| S2 | 3.5 ± 0.1 | 3.4 | 200 | F p 61%, V p 16% |
| S2 | 13.8 ± <0.1 | 13.8 | 1050 | Sr p 99% |
| S2 | 22.4 ± 0.6 | 23.0 | 1590 | F s 98% |
| S2 | 32.4 ± 0.1 | 32.5 | 414 | Sr s 100% |

### SrVF6, a competing phase

In r²SCAN+U, on a 6×6×6 mesh, the highest filled level is at 0.9612 eV. The settings and the last cycles are below, and then, as a sample of VASP's projections, those of the highest filled band of spin up at the first k-point. The atoms are 6 F, 1 V, 1 Sr, in that order.

```
ENCUT = 500
ISMEAR = 0
SIGMA = 0.03
ISPIN = 2
LDAU = True
LDAUL = -1 2 -1
LDAUU = 0.0 4.5 0.0
METAGGA = R2SCAN
LORBIT = 1
RWIGS = 0.85 1.45 1.45

       N       E                     dE             d eps       ncg     rms          rms(c)
DAV:  33    -0.807098038609E+02    0.45606E-07   -0.28946E-04 18196   0.153E-01    0.592E-03
DAV:  34    -0.807098067539E+02   -0.28930E-05   -0.55111E-05 13923   0.749E-02
   1 F= -.80709807E+02 E0= -.80709807E+02  d E =-.136952E-27  mag=     1.0000

band    33 # energy    0.84008932 # occ.  1.00000000
ion      s     py     pz     px    dxy    dyz    dz2    dxz  x2-y2  fy3x2   fxyz   fyz2    fz3   fxz2   fzx2    fx3    tot
    1  0.000  0.009  0.039  0.027  0.000  0.000  0.000  0.000  0.000  0.000  0.000  0.000  0.000  0.000  0.000  0.000  0.075
    2  0.000  0.002  0.008  0.000  0.000  0.000  0.000  0.000  0.000  0.000  0.000  0.000  0.000  0.000  0.000  0.000  0.010
    3  0.000  0.002  0.008  0.000  0.000  0.000  0.000  0.000  0.000  0.000  0.000  0.000  0.000  0.000  0.000  0.000  0.010
    4  0.000  0.009  0.039  0.027  0.000  0.000  0.000  0.000  0.000  0.000  0.000  0.000  0.000  0.000  0.000  0.000  0.075
    5  0.000  0.047  0.012  0.003  0.000  0.000  0.000  0.000  0.000  0.000  0.000  0.000  0.000  0.000  0.000  0.000  0.062
    6  0.000  0.047  0.012  0.003  0.000  0.000  0.000  0.000  0.000  0.000  0.000  0.000  0.000  0.000  0.000  0.000  0.062
    7  0.000  0.000  0.000  0.000  0.220  0.124  0.253  0.009  0.001  0.000  0.000  0.000  0.000  0.000  0.000  0.000  0.606
    8  0.000  0.000  0.000  0.000  0.003  0.002  0.001  0.001  0.000  0.000  0.000  0.000  0.000  0.000  0.000  0.000  0.007
tot    0.001  0.115  0.117  0.060  0.223  0.126  0.254  0.010  0.001  0.000  0.000  0.000  0.000  0.000  0.000  0.000  0.908
```

In LAK+U, on a 6×6×6 mesh, the highest filled level is at 0.8881 eV. The settings and the last cycles are below, and then, as a sample of VASP's projections, those of the highest filled band of spin up at the first k-point. The atoms are 6 F, 1 V, 1 Sr, in that order.

```
ENCUT = 500
ISMEAR = 0
SIGMA = 0.03
ISPIN = 2
LDAU = True
LDAUL = -1 2 -1
LDAUU = 0.0 4.5 0.0
METAGGA = LAK
LORBIT = 1
RWIGS = 0.85 1.45 1.45

       N       E                     dE             d eps       ncg     rms          rms(c)
DAV:  41    -0.231603694688E+02   -0.13845E-04   -0.21549E-04 19136   0.126E-01    0.881E-03
DAV:  42    -0.231603768005E+02   -0.73317E-05   -0.23941E-05 13511   0.595E-02
   1 F= -.23160377E+02 E0= -.23160377E+02  d E =-.150666E-11  mag=     1.0000

band    33 # energy    0.75998397 # occ.  1.00000000
ion      s     py     pz     px    dxy    dyz    dz2    dxz  x2-y2  fy3x2   fxyz   fyz2    fz3   fxz2   fzx2    fx3    tot
    1  0.000  0.009  0.040  0.028  0.000  0.000  0.000  0.000  0.000  0.000  0.000  0.000  0.000  0.000  0.000  0.000  0.078
    2  0.000  0.003  0.007  0.000  0.000  0.000  0.000  0.000  0.000  0.000  0.000  0.000  0.000  0.000  0.000  0.000  0.010
    3  0.000  0.003  0.007  0.000  0.000  0.000  0.000  0.000  0.000  0.000  0.000  0.000  0.000  0.000  0.000  0.000  0.010
    4  0.000  0.009  0.040  0.028  0.000  0.000  0.000  0.000  0.000  0.000  0.000  0.000  0.000  0.000  0.000  0.000  0.078
    5  0.000  0.047  0.012  0.003  0.000  0.000  0.000  0.000  0.000  0.000  0.000  0.000  0.000  0.000  0.000  0.000  0.063
    6  0.000  0.047  0.012  0.003  0.000  0.000  0.000  0.000  0.000  0.000  0.000  0.000  0.000  0.000  0.000  0.000  0.063
    7  0.000  0.000  0.000  0.000  0.217  0.116  0.251  0.007  0.001  0.000  0.000  0.000  0.000  0.000  0.000  0.000  0.592
    8  0.000  0.000  0.000  0.000  0.003  0.002  0.001  0.001  0.000  0.000  0.000  0.000  0.000  0.000  0.000  0.000  0.007
tot    0.001  0.119  0.121  0.062  0.220  0.119  0.252  0.008  0.001  0.000  0.000  0.000  0.000  0.000  0.000  0.000  0.903
```

The filled states of r²SCAN+U, per eV and atom, summed from VASP's projections with a Gaussian of standard deviation 0.15 eV, and the two spectra in barns per eV and atom, are below. Rows with next to no filled states are left out.

| Binding energy (eV) | F s | F p | V s | V p | V d | V f | Sr s | Sr p | Sr d | At 1.5 keV | At 6 keV |
| --- | --- | --- | --- | --- | --- | --- | --- | --- | --- | --- | --- |
| -0.4 | 0.000 | 0.001 | 0.000 | 0.000 | 0.002 | 0.000 | 0.000 | 0.000 | 0.000 | 5.07 | 0.0281 |
| -0.2 | 0.000 | 0.023 | 0.000 | 0.000 | 0.040 | 0.000 | 0.000 | 0.000 | 0.000 | 15.5 | 0.0855 |
| 0.0 | 0.000 | 0.097 | 0.000 | 0.000 | 0.167 | 0.000 | 0.000 | 0.001 | 0.001 | 25.7 | 0.142 |
| 0.2 | 0.000 | 0.073 | 0.000 | 0.000 | 0.128 | 0.000 | 0.000 | 0.000 | 0.001 | 23.4 | 0.129 |
| 0.4 | 0.000 | 0.010 | 0.000 | 0.000 | 0.018 | 0.000 | 0.000 | 0.000 | 0.000 | 12.2 | 0.0675 |
| 0.6 | 0.000 | 0.002 | 0.000 | 0.000 | 0.000 | 0.000 | 0.000 | 0.000 | 0.000 | 7.99 | 0.0465 |
| 0.8 | 0.000 | 0.037 | 0.000 | 0.000 | 0.000 | 0.000 | 0.000 | 0.000 | 0.000 | 22.4 | 0.135 |
| 1.0 | 0.000 | 0.290 | 0.000 | 0.001 | 0.001 | 0.002 | 0.000 | 0.000 | 0.000 | 62.8 | 0.382 |
| 1.2 | 0.000 | 0.858 | 0.000 | 0.002 | 0.006 | 0.012 | 0.000 | 0.001 | 0.001 | 119 | 0.737 |
| 1.4 | 0.001 | 1.179 | 0.000 | 0.003 | 0.012 | 0.021 | 0.000 | 0.002 | 0.002 | 164 | 1.04 |
| 1.6 | 0.001 | 1.148 | 0.000 | 0.008 | 0.010 | 0.025 | 0.000 | 0.003 | 0.003 | 186 | 1.24 |
| 1.8 | 0.001 | 1.207 | 0.001 | 0.014 | 0.010 | 0.032 | 0.000 | 0.004 | 0.004 | 194 | 1.37 |
| 2.0 | 0.002 | 1.172 | 0.001 | 0.017 | 0.011 | 0.038 | 0.000 | 0.004 | 0.005 | 192 | 1.42 |
| 2.2 | 0.002 | 1.044 | 0.001 | 0.016 | 0.012 | 0.038 | 0.001 | 0.004 | 0.005 | 179 | 1.39 |
| 2.4 | 0.002 | 0.908 | 0.002 | 0.017 | 0.013 | 0.035 | 0.001 | 0.005 | 0.005 | 158 | 1.31 |
| 2.6 | 0.002 | 0.689 | 0.001 | 0.018 | 0.015 | 0.027 | 0.001 | 0.004 | 0.005 | 136 | 1.19 |
| 2.8 | 0.002 | 0.529 | 0.002 | 0.028 | 0.022 | 0.014 | 0.001 | 0.003 | 0.003 | 126 | 1.17 |
| 3.0 | 0.003 | 0.581 | 0.003 | 0.044 | 0.036 | 0.009 | 0.000 | 0.003 | 0.002 | 136 | 1.35 |
| 3.2 | 0.004 | 0.679 | 0.005 | 0.054 | 0.046 | 0.008 | 0.000 | 0.005 | 0.003 | 161 | 1.7 |
| 3.4 | 0.006 | 0.799 | 0.009 | 0.063 | 0.066 | 0.007 | 0.001 | 0.007 | 0.004 | 185 | 2.08 |
| 3.6 | 0.007 | 0.840 | 0.016 | 0.056 | 0.101 | 0.006 | 0.001 | 0.007 | 0.004 | 197 | 2.32 |
| 3.8 | 0.006 | 0.787 | 0.022 | 0.034 | 0.129 | 0.005 | 0.001 | 0.006 | 0.004 | 194 | 2.38 |
| 4.0 | 0.005 | 0.737 | 0.028 | 0.019 | 0.146 | 0.003 | 0.001 | 0.006 | 0.004 | 185 | 2.37 |
| 4.2 | 0.005 | 0.711 | 0.032 | 0.010 | 0.158 | 0.002 | 0.001 | 0.006 | 0.004 | 171 | 2.27 |
| 4.4 | 0.004 | 0.588 | 0.029 | 0.005 | 0.148 | 0.001 | 0.001 | 0.005 | 0.004 | 149 | 2.01 |
| 4.6 | 0.004 | 0.425 | 0.019 | 0.002 | 0.154 | 0.001 | 0.001 | 0.004 | 0.003 | 124 | 1.66 |
| 4.8 | 0.004 | 0.370 | 0.017 | 0.002 | 0.158 | 0.001 | 0.001 | 0.004 | 0.002 | 98.8 | 1.32 |
| 5.0 | 0.003 | 0.250 | 0.013 | 0.001 | 0.105 | 0.000 | 0.001 | 0.002 | 0.001 | 67.8 | 0.911 |
| 5.2 | 0.001 | 0.084 | 0.005 | 0.000 | 0.035 | 0.000 | 0.000 | 0.001 | 0.001 | 34.6 | 0.471 |
| 5.4 | 0.000 | 0.011 | 0.001 | 0.000 | 0.004 | 0.000 | 0.000 | 0.000 | 0.000 | 11.9 | 0.163 |
| 5.6 | 0.000 | 0.000 | 0.000 | 0.000 | 0.000 | 0.000 | 0.000 | 0.000 | 0.000 | 2.62 | 0.0357 |
| 13.4 | 0.000 | 0.000 | 0.000 | 0.000 | 0.000 | 0.000 | 0.000 | 0.016 | 0.000 | 300 | 9.18 |
| 13.6 | 0.003 | 0.002 | 0.000 | 0.000 | 0.000 | 0.000 | 0.000 | 0.316 | 0.000 | 944 | 28.9 |
| 13.8 | 0.009 | 0.009 | 0.000 | 0.001 | 0.001 | 0.000 | 0.000 | 1.346 | 0.000 | 1680 | 51.2 |
| 14.0 | 0.008 | 0.009 | 0.000 | 0.000 | 0.001 | 0.000 | 0.000 | 1.353 | 0.000 | 1690 | 51.5 |
| 14.2 | 0.002 | 0.002 | 0.000 | 0.000 | 0.000 | 0.000 | 0.000 | 0.341 | 0.000 | 964 | 29.5 |
| 14.4 | 0.000 | 0.000 | 0.000 | 0.000 | 0.000 | 0.000 | 0.000 | 0.019 | 0.000 | 313 | 9.58 |
| 21.4 | 0.002 | 0.000 | 0.000 | 0.000 | 0.000 | 0.000 | 0.000 | 0.000 | 0.000 | 98 | 2.07 |
| 21.6 | 0.080 | 0.000 | 0.000 | 0.004 | 0.000 | 0.002 | 0.000 | 0.000 | 0.000 | 401 | 8.47 |
| 21.8 | 0.593 | 0.001 | 0.000 | 0.025 | 0.005 | 0.013 | 0.000 | 0.001 | 0.000 | 986 | 20.9 |
| 22.0 | 1.240 | 0.003 | 0.002 | 0.043 | 0.026 | 0.021 | 0.000 | 0.002 | 0.001 | 1560 | 33.1 |
| 22.2 | 1.229 | 0.003 | 0.006 | 0.028 | 0.047 | 0.013 | 0.001 | 0.003 | 0.000 | 1760 | 37.4 |
| 22.4 | 1.098 | 0.003 | 0.009 | 0.028 | 0.041 | 0.013 | 0.001 | 0.003 | 0.000 | 1570 | 33.3 |
| 22.6 | 0.718 | 0.002 | 0.005 | 0.028 | 0.017 | 0.014 | 0.000 | 0.002 | 0.000 | 1170 | 24.9 |
| 22.8 | 0.360 | 0.001 | 0.010 | 0.009 | 0.010 | 0.004 | 0.000 | 0.001 | 0.000 | 823 | 17.7 |
| 23.0 | 0.483 | 0.002 | 0.026 | 0.001 | 0.018 | 0.001 | 0.000 | 0.001 | 0.000 | 629 | 13.6 |
| 23.2 | 0.287 | 0.001 | 0.016 | 0.000 | 0.010 | 0.000 | 0.000 | 0.001 | 0.000 | 421 | 9.18 |
| 23.4 | 0.043 | 0.000 | 0.003 | 0.000 | 0.001 | 0.000 | 0.000 | 0.000 | 0.000 | 187 | 4.08 |
| 23.6 | 0.002 | 0.000 | 0.000 | 0.000 | 0.000 | 0.000 | 0.000 | 0.000 | 0.000 | 49 | 1.07 |
| 32.2 | 0.000 | 0.000 | 0.000 | 0.000 | 0.000 | 0.000 | 0.030 | 0.000 | 0.000 | 256 | 16 |
| 32.4 | 0.000 | 0.000 | 0.000 | 0.000 | 0.000 | 0.000 | 0.329 | 0.000 | 0.000 | 587 | 36.8 |
| 32.6 | 0.001 | 0.000 | 0.000 | 0.000 | 0.000 | 0.000 | 0.611 | 0.000 | 0.000 | 727 | 45.6 |
| 32.8 | 0.000 | 0.000 | 0.000 | 0.000 | 0.000 | 0.000 | 0.192 | 0.000 | 0.000 | 487 | 30.5 |
| 33.0 | 0.000 | 0.000 | 0.000 | 0.000 | 0.000 | 0.000 | 0.010 | 0.000 | 0.000 | 176 | 11 |

The peaks at 1.5 keV are below. A peak's place in LAK is the energy that has the same share of the electrons above it.

| Phase | Binding energy (eV) | In LAK (eV) | Height (b/eV per atom) | Made of |
| --- | --- | --- | --- | --- |
| SrVF6 | 0.1 ± <0.1 | 0.1 | 26.5 | V d 59%, F p 35% |
| SrVF6 | 1.9 ± 0.1 | 1.8 | 194 | F p 89% |
| SrVF6 | 3.6 ± 0.1 | 3.5 | 197 | F p 60%, V p 14% |
| SrVF6 | 13.9 ± 0.1 | 13.8 | 1800 | Sr p 99% |
| SrVF6 | 22.2 ± 0.5 | 22.7 | 1760 | F s 98% |
| SrVF6 | 32.6 ± 0.1 | 32.7 | 727 | Sr s 100% |

### VF4, a competing phase

In r²SCAN+U, on a 6×6×6 mesh, the highest filled level is at -0.8448 eV. The settings and the last cycles are below, and then, as a sample of VASP's projections, those of the highest filled band of spin up at the first k-point. The atoms are 8 F, 2 V, in that order.

```
ENCUT = 500
ISMEAR = 0
SIGMA = 0.03
ISPIN = 2
LDAU = True
LDAUL = -1 2
LDAUU = 0.0 4.5
METAGGA = R2SCAN
LORBIT = 1
RWIGS = 0.85 1.45

       N       E                     dE             d eps       ncg     rms          rms(c)
DAV:  21    -0.828057522585E+02   -0.21637E-04   -0.17231E-04 11948   0.139E-01    0.166E-02
DAV:  22    -0.828057477862E+02    0.44723E-05   -0.36458E-05 11316   0.811E-02
   1 F= -.82805748E+02 E0= -.82805748E+02  d E =-.210211E-37  mag=     2.0000

band    42 # energy   -0.84730906 # occ.  1.00000000
ion      s     py     pz     px    dxy    dyz    dz2    dxz  x2-y2  fy3x2   fxyz   fyz2    fz3   fxz2   fzx2    fx3    tot
    1  0.000  0.005  0.000  0.002  0.000  0.000  0.000  0.000  0.000  0.000  0.000  0.000  0.000  0.000  0.000  0.000  0.007
    2  0.000  0.005  0.000  0.002  0.000  0.000  0.000  0.000  0.000  0.000  0.000  0.000  0.000  0.000  0.000  0.000  0.007
    3  0.000  0.005  0.000  0.002  0.000  0.000  0.000  0.000  0.000  0.000  0.000  0.000  0.000  0.000  0.000  0.000  0.007
    4  0.000  0.005  0.000  0.002  0.000  0.000  0.000  0.000  0.000  0.000  0.000  0.000  0.000  0.000  0.000  0.000  0.007
    5  0.000  0.034  0.017  0.012  0.000  0.000  0.000  0.000  0.000  0.000  0.000  0.000  0.000  0.000  0.000  0.000  0.063
    6  0.000  0.034  0.017  0.012  0.000  0.000  0.000  0.000  0.000  0.000  0.000  0.000  0.000  0.000  0.000  0.000  0.063
    7  0.000  0.034  0.017  0.012  0.000  0.000  0.000  0.000  0.000  0.000  0.000  0.000  0.000  0.000  0.000  0.000  0.063
    8  0.000  0.034  0.017  0.012  0.000  0.000  0.000  0.000  0.000  0.000  0.000  0.000  0.000  0.000  0.000  0.000  0.063
    9  0.000  0.000  0.000  0.000  0.011  0.052  0.135  0.065  0.062  0.000  0.000  0.000  0.000  0.000  0.000  0.000  0.325
   10  0.000  0.000  0.000  0.000  0.011  0.052  0.135  0.065  0.062  0.000  0.000  0.000  0.000  0.000  0.000  0.000  0.325
tot    0.001  0.153  0.069  0.055  0.023  0.105  0.269  0.131  0.125  0.000  0.000  0.000  0.000  0.000  0.000  0.000  0.930
```

In LAK+U, on a 6×6×6 mesh, the highest filled level is at -0.9261 eV. The settings and the last cycles are below, and then, as a sample of VASP's projections, those of the highest filled band of spin up at the first k-point. The atoms are 8 F, 2 V, in that order.

```
ENCUT = 500
ISMEAR = 0
SIGMA = 0.03
ISPIN = 2
LDAU = True
LDAUL = -1 2
LDAUU = 0.0 4.5
METAGGA = LAK
LORBIT = 1
RWIGS = 0.85 1.45

       N       E                     dE             d eps       ncg     rms          rms(c)
DAV:  21    -0.439198441704E+02   -0.19146E-04   -0.33908E-04 15552   0.186E-01    0.141E-02
DAV:  22    -0.439198431875E+02    0.98298E-06   -0.56653E-05 11764   0.113E-01
   1 F= -.43919843E+02 E0= -.43919843E+02  d E =-.194911E-68  mag=     2.0000

band    42 # energy   -0.92974541 # occ.  1.00000000
ion      s     py     pz     px    dxy    dyz    dz2    dxz  x2-y2  fy3x2   fxyz   fyz2    fz3   fxz2   fzx2    fx3    tot
    1  0.000  0.005  0.000  0.002  0.000  0.000  0.000  0.000  0.000  0.000  0.000  0.000  0.000  0.000  0.000  0.000  0.007
    2  0.000  0.005  0.000  0.002  0.000  0.000  0.000  0.000  0.000  0.000  0.000  0.000  0.000  0.000  0.000  0.000  0.007
    3  0.000  0.005  0.000  0.002  0.000  0.000  0.000  0.000  0.000  0.000  0.000  0.000  0.000  0.000  0.000  0.000  0.007
    4  0.000  0.005  0.000  0.002  0.000  0.000  0.000  0.000  0.000  0.000  0.000  0.000  0.000  0.000  0.000  0.000  0.007
    5  0.000  0.035  0.017  0.012  0.000  0.000  0.000  0.000  0.000  0.000  0.000  0.000  0.000  0.000  0.000  0.000  0.065
    6  0.000  0.035  0.017  0.012  0.000  0.000  0.000  0.000  0.000  0.000  0.000  0.000  0.000  0.000  0.000  0.000  0.065
    7  0.000  0.035  0.017  0.012  0.000  0.000  0.000  0.000  0.000  0.000  0.000  0.000  0.000  0.000  0.000  0.000  0.065
    8  0.000  0.035  0.017  0.012  0.000  0.000  0.000  0.000  0.000  0.000  0.000  0.000  0.000  0.000  0.000  0.000  0.065
    9  0.000  0.000  0.000  0.000  0.010  0.051  0.130  0.064  0.063  0.000  0.000  0.000  0.000  0.000  0.000  0.000  0.319
   10  0.000  0.000  0.000  0.000  0.010  0.051  0.130  0.064  0.063  0.000  0.000  0.000  0.000  0.000  0.000  0.000  0.319
tot    0.001  0.159  0.070  0.057  0.020  0.104  0.261  0.128  0.126  0.000  0.000  0.000  0.000  0.000  0.000  0.000  0.926
```

The filled states of r²SCAN+U, per eV and atom, summed from VASP's projections with a Gaussian of standard deviation 0.15 eV, and the two spectra in barns per eV and atom, are below. Rows with next to no filled states are left out.

| Binding energy (eV) | F s | F p | V s | V p | V d | V f | At 1.5 keV | At 6 keV |
| --- | --- | --- | --- | --- | --- | --- | --- | --- |
| -0.4 | 0.000 | 0.000 | 0.000 | 0.000 | 0.001 | 0.000 | 2.58 | 0.0116 |
| -0.2 | 0.000 | 0.009 | 0.000 | 0.000 | 0.018 | 0.000 | 9.68 | 0.0445 |
| 0.0 | 0.000 | 0.053 | 0.000 | 0.000 | 0.100 | 0.001 | 21.8 | 0.102 |
| 0.2 | 0.000 | 0.103 | 0.001 | 0.001 | 0.176 | 0.001 | 31 | 0.147 |
| 0.4 | 0.000 | 0.083 | 0.000 | 0.001 | 0.130 | 0.002 | 31.4 | 0.153 |
| 0.6 | 0.000 | 0.060 | 0.000 | 0.000 | 0.072 | 0.002 | 36.2 | 0.193 |
| 0.8 | 0.000 | 0.180 | 0.000 | 0.001 | 0.042 | 0.006 | 72.1 | 0.424 |
| 1.0 | 0.001 | 0.887 | 0.001 | 0.009 | 0.036 | 0.031 | 147 | 0.898 |
| 1.2 | 0.002 | 1.644 | 0.002 | 0.023 | 0.054 | 0.058 | 219 | 1.37 |
| 1.4 | 0.003 | 1.545 | 0.002 | 0.032 | 0.054 | 0.061 | 247 | 1.6 |
| 1.6 | 0.003 | 1.366 | 0.002 | 0.041 | 0.053 | 0.056 | 240 | 1.62 |
| 1.8 | 0.003 | 1.267 | 0.003 | 0.050 | 0.056 | 0.049 | 221 | 1.56 |
| 2.0 | 0.003 | 1.040 | 0.002 | 0.049 | 0.053 | 0.037 | 191 | 1.39 |
| 2.2 | 0.003 | 0.805 | 0.002 | 0.040 | 0.052 | 0.024 | 155 | 1.15 |
| 2.4 | 0.002 | 0.582 | 0.001 | 0.026 | 0.049 | 0.015 | 121 | 0.897 |
| 2.6 | 0.002 | 0.462 | 0.001 | 0.019 | 0.050 | 0.011 | 97.6 | 0.724 |
| 2.8 | 0.002 | 0.401 | 0.001 | 0.017 | 0.052 | 0.008 | 87.9 | 0.665 |
| 3.0 | 0.003 | 0.413 | 0.002 | 0.015 | 0.071 | 0.008 | 91.2 | 0.73 |
| 3.2 | 0.003 | 0.453 | 0.005 | 0.015 | 0.094 | 0.007 | 108 | 0.972 |
| 3.4 | 0.006 | 0.567 | 0.013 | 0.019 | 0.128 | 0.008 | 143 | 1.46 |
| 3.6 | 0.009 | 0.784 | 0.027 | 0.039 | 0.174 | 0.011 | 188 | 2.13 |
| 3.8 | 0.011 | 0.908 | 0.039 | 0.057 | 0.199 | 0.013 | 222 | 2.66 |
| 4.0 | 0.011 | 0.945 | 0.044 | 0.057 | 0.225 | 0.011 | 224 | 2.72 |
| 4.2 | 0.007 | 0.773 | 0.032 | 0.044 | 0.211 | 0.008 | 188 | 2.21 |
| 4.4 | 0.003 | 0.446 | 0.014 | 0.030 | 0.139 | 0.006 | 135 | 1.51 |
| 4.6 | 0.001 | 0.285 | 0.009 | 0.020 | 0.101 | 0.004 | 98.7 | 1.1 |
| 4.8 | 0.001 | 0.319 | 0.017 | 0.016 | 0.125 | 0.003 | 90.4 | 1.12 |
| 5.0 | 0.001 | 0.360 | 0.032 | 0.011 | 0.140 | 0.002 | 89.4 | 1.28 |
| 5.2 | 0.000 | 0.291 | 0.035 | 0.005 | 0.110 | 0.001 | 72.9 | 1.16 |
| 5.4 | 0.000 | 0.110 | 0.015 | 0.001 | 0.042 | 0.000 | 41.9 | 0.709 |
| 5.6 | 0.000 | 0.013 | 0.002 | 0.000 | 0.005 | 0.000 | 15.6 | 0.273 |
| 5.8 | 0.000 | 0.000 | 0.000 | 0.000 | 0.000 | 0.000 | 3.54 | 0.0636 |
| 21.0 | 0.023 | 0.000 | 0.000 | 0.002 | 0.000 | 0.001 | 203 | 4.27 |
| 21.2 | 0.288 | 0.001 | 0.000 | 0.028 | 0.000 | 0.015 | 536 | 11.3 |
| 21.4 | 0.777 | 0.003 | 0.000 | 0.075 | 0.000 | 0.039 | 819 | 17.2 |
| 21.6 | 0.493 | 0.002 | 0.001 | 0.047 | 0.002 | 0.024 | 829 | 17.5 |
| 21.8 | 0.293 | 0.002 | 0.006 | 0.007 | 0.027 | 0.004 | 846 | 17.9 |
| 22.0 | 0.812 | 0.007 | 0.022 | 0.003 | 0.096 | 0.002 | 1100 | 23.3 |
| 22.2 | 0.855 | 0.005 | 0.015 | 0.017 | 0.072 | 0.008 | 1360 | 28.8 |
| 22.4 | 1.036 | 0.002 | 0.007 | 0.041 | 0.033 | 0.019 | 1460 | 31.1 |
| 22.6 | 0.960 | 0.002 | 0.017 | 0.028 | 0.031 | 0.013 | 1340 | 28.6 |
| 22.8 | 0.621 | 0.002 | 0.028 | 0.010 | 0.015 | 0.005 | 981 | 21.1 |
| 23.0 | 0.315 | 0.001 | 0.020 | 0.003 | 0.004 | 0.001 | 562 | 12.2 |
| 23.2 | 0.075 | 0.000 | 0.006 | 0.001 | 0.001 | 0.000 | 237 | 5.19 |
| 23.4 | 0.005 | 0.000 | 0.000 | 0.000 | 0.000 | 0.000 | 68 | 1.49 |

The peaks at 1.5 keV are below. A peak's place in LAK is the energy that has the same share of the electrons above it.

| Phase | Binding energy (eV) | In LAK (eV) | Height (b/eV per atom) | Made of |
| --- | --- | --- | --- | --- |
| VF4 | 1.4 ± 0.1 | 1.3 | 247 | F p 88% |
| VF4 | 3.9 ± 0.1 | 3.8 | 228 | F p 56%, V d 13%, V p 12%, V s 12% |
| VF4 | 21.5 ± 0.5 | 22.0 | 851 | F s 97% |
| VF4 | 22.4 ± 0.5 | 22.9 | 1460 | F s 98% |

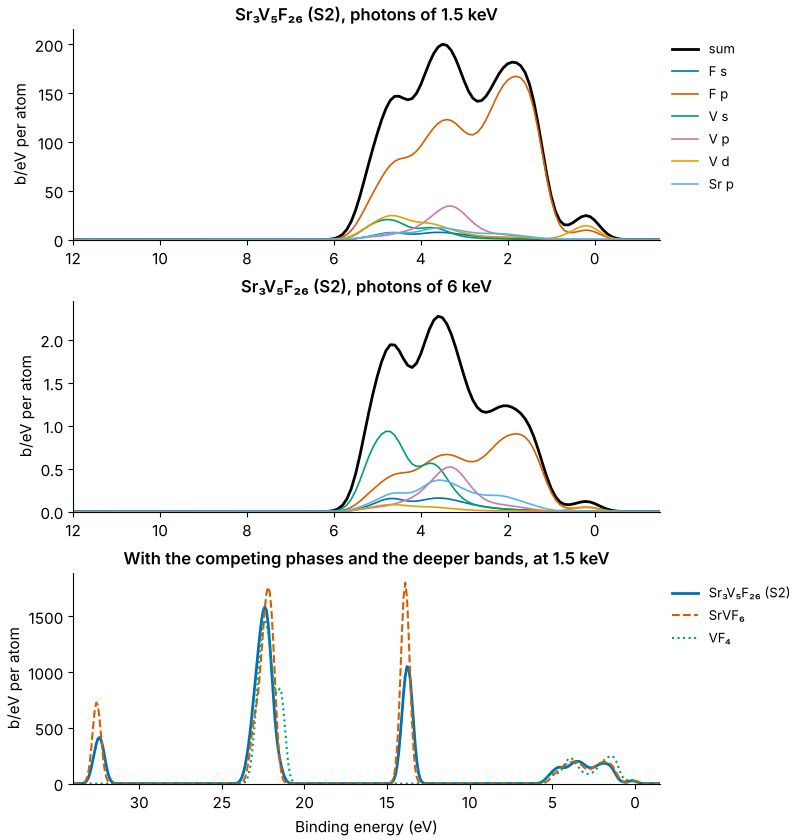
The valence photoemission of Sr3V5F26 (S2) in r²SCAN+U without spin–orbit coupling, by orbital at two photon energies, and beside its competing phases. Each crystal's energies are counted from its own valence top, or Fermi level if it has no gap, and lines are drawn 0.6 eV wide. The first two panels are scaled to the upper band, so a deeper peak may run off them.

### Wall times

Each is the whole time from the start to the converged result. Like runs can differ several times over from one machine to another.

```
VASP, r²SCAN+U, valence states, Sr3V5F26 (S2), 34 atoms, 500 eV, 6×4×3 k-points: 13.5 min on 60 virtual CPU cores (Intel(R) Xeon(R) Processor)
VASP, LAK+U, valence states, Sr3V5F26 (S2), 34 atoms, 500 eV, 6×4×3 k-points: 19.1 min on 60 virtual CPU cores (Intel(R) Xeon(R) Processor)
VASP, r²SCAN+U, valence states, SrVF6, 8 atoms, 500 eV, 6×6×6 k-points: 4.7 min on 16 virtual CPU cores (Intel(R) Xeon(R) Processor @ 2.80GHz)
VASP, LAK+U, valence states, SrVF6, 8 atoms, 500 eV, 6×6×6 k-points: 5.5 min on 16 virtual CPU cores (AMD EPYC)
VASP, r²SCAN+U, valence states, VF4, 10 atoms, 500 eV, 6×6×6 k-points: 3.2 min on 16 virtual CPU cores (AMD EPYC)
VASP, LAK+U, valence states, VF4, 10 atoms, 500 eV, 6×6×6 k-points: 3.5 min on 16 virtual CPU cores (AMD EPYC)
```

